# Simulated properties of K2Rb2AgHgAs6S18, polymorph S37

The nominal charges in K2Rb2AgHgAs6S18 are K +1, Rb +1, Ag +1, Hg +1, As +5 and S -2. A structure search gave the polymorphs and their orderings their names. “The learned potential” is the interatomic potential of that search. Our DFT code, like VASP, is a plane-wave DFT code. These logs supplement a report on the compound, whose other calculations supply the inputs that aren't derived here.

S37, an ordered state, as relaxed in r²SCAN+rVV10 with no U, in fractional coordinates:
P1; a 6.954, b 14.927, c 15.660, α 94.7, β 93.1, γ 97.9
K 0.178 0.914 0.863
K 0.233 0.949 0.344
K 0.650 0.744 0.282
K 0.039 0.563 0.154
Rb 0.847 0.137 0.232
Rb 0.820 0.217 0.757
Rb 0.460 0.387 0.155
Rb 0.051 0.600 0.711
Ag 0.737 0.955 0.674
Ag 0.717 0.787 0.843
Hg 0.432 0.383 0.638
Hg 0.407 0.447 0.400
As 0.304 0.014 0.113
As 0.172 0.025 0.583
As 0.759 0.922 0.485
As 0.703 0.025 0.948
As 0.922 0.293 0.025
As 0.926 0.399 0.511
As 0.408 0.244 0.482
As 0.355 0.339 0.871
As 0.568 0.596 0.981
As 0.562 0.695 0.604
As 0.166 0.653 0.387
As 0.080 0.746 0.031
S 0.622 0.939 0.826
S 0.360 0.102 0.230
S 0.527 0.141 0.921
S 0.391 0.821 0.016
S 0.764 0.947 0.352
S 0.081 0.031 0.713
S 0.418 0.829 0.610
S 0.443 0.847 0.483
S 0.471 0.890 0.135
S 0.501 0.089 0.607
S 0.614 0.214 0.038
S 0.549 0.114 0.481
S 0.312 0.272 0.739
S 0.956 0.345 0.159
S 0.178 0.457 0.861
S 0.005 0.100 0.919
S 0.527 0.301 0.367
S 0.808 0.396 0.640
S 0.035 0.153 0.558
S 0.098 0.182 0.435
S 0.091 0.169 0.036
S 0.242 0.475 0.547
S 0.260 0.513 0.984
S 0.353 0.566 0.311
S 0.996 0.709 0.894
S 0.603 0.611 0.119
S 0.906 0.866 0.033
S 0.658 0.411 0.852
S 0.128 0.739 0.284
S 0.553 0.657 0.735
S 0.801 0.531 0.486
S 0.867 0.558 0.364
S 0.736 0.472 0.973
S 0.876 0.772 0.616
S 0.002 0.945 0.145
S 0.922 0.796 0.490
Rb has 8 or 9 S at 3.25–3.85 Å; K has 6 to 8 S at 3.08–3.70 Å; Ag has 3 or 4 S at 2.48–2.97 Å; Hg has 3 S at 2.39–2.67 Å; As has 3 S at 2.15–2.36 Å; S–S contacts of 2.05–2.07 Å.
By those neighbours, the Rb polyhedra share corners and edges with one another and form chains; the K polyhedra share corners, edges and faces with one another and form isolated groups and chains; the Ag polyhedra share corners with one another and form isolated groups; the Hg polyhedra share corners with one another and form isolated groups; no two As share an anion. All the bonds between cations and anions together form sheets.

A calculation below may use another cell or other axes, or relax the structure again.

## Charges and bonding of K2Rb2AgHgAs6S18 in polymorph S37

It is one ordered structure, in space group P1.

Bader's analysis divides space at the surfaces across which the electron density has no gradient, so that each nucleus has a basin. The basins were found in the density of all electrons, rebuilt from the projector-augmented waves, with the weights of Yu and Trinkle in critic2. The smooth valence density was then added up in them, since a grid can't resolve the cusps at the nuclei.

The cell has 60 atoms, and these vectors in Å, which fix the axes x, y and z and all fractional coordinates: a₁ = (6.9539, 0.0088, 0.0073); a₂ = (-2.0715, 14.7830, -0.0221); a₃ = (-0.8564, -1.3962, 15.5744). The density is that of r²SCAN+rVV10 in VASP at 600 eV, on a 3×1×1 mesh of k-points, and is tabulated on a grid of 100×216×240 points.

```
       N       E                     dE             d eps       ncg     rms          rms(c)
DAV:   1    -0.711150414890E+03   -0.71115E+03   -0.16149E+01  1832   0.231E+01    0.648E+00
DAV:   2    -0.710811006641E+03    0.33941E+00   -0.40310E+00  1928   0.120E+01    0.189E+01
DAV:   3    -0.710827601711E+03   -0.16595E-01   -0.54134E-01  2120   0.188E+00    0.159E+01
DAV:   4    -0.710818157539E+03    0.94442E-02   -0.70831E-02  2544   0.829E-01    0.633E+00
DAV:   5    -0.710734909442E+03    0.83248E-01   -0.26415E-01  2104   0.492E+00    0.259E+00
DAV:   6    -0.710755137227E+03   -0.20228E-01   -0.22380E-01  1952   0.974E-01    0.205E+00
DAV:   7    -0.710753660574E+03    0.14767E-02   -0.20440E-02  2352   0.826E-01    0.244E+00
DAV:   8    -0.710754460162E+03   -0.79959E-03   -0.45933E-03  2176   0.314E-01    0.193E+00
DAV:   9    -0.710754557067E+03   -0.96905E-04   -0.13555E-03  2320   0.111E-01    0.837E-01
DAV:  10    -0.710754375266E+03    0.18180E-03   -0.31798E-04  2072   0.668E-02    0.668E-01
DAV:  11    -0.710754134543E+03    0.24072E-03   -0.22945E-04  1736   0.780E-02    0.357E-01
DAV:  12    -0.710754058188E+03    0.76355E-04   -0.16301E-04  1312   0.430E-02    0.301E-01
DAV:  13    -0.710753937316E+03    0.12087E-03   -0.87110E-05  1200   0.557E-02    0.224E-01
DAV:  14    -0.710753775673E+03    0.16164E-03   -0.45953E-04  1808   0.142E-01    0.523E-02
DAV:  15    -0.710753805642E+03   -0.29969E-04   -0.25321E-04  1288   0.356E-02    0.597E-02
DAV:  16    -0.710753807366E+03   -0.17240E-05   -0.78298E-06   712   0.143E-02
   1 F= -.71075381E+03 E0= -.71075381E+03  d E =-.184249E-14
```

This is critic2's table, with the atoms in order of atomic number. Volumes are in bohr³, each of 0.14818 Å³. The last column has the valence electrons in each basin, and the columns cp, ncp and mult, which label the sites, aren't used. Nor are Pop and Lap, the sums of the whole density and its Laplacian, which the cusps spoil.

```
* Integrated atomic properties
# Integrable properties 1 to 4
# Id   cp   ncp   Name  Z   mult     Volume            Pop             Lap          electrons
  1    1    1      S    16  --   1.95900101E+02  1.68084803E+01  1.16614062E+00  6.74751731E+00
  2    2    2      S    16  --   2.41609853E+02  1.81261035E+01 -3.08924277E-01  6.84569409E+00
  3    3    3      S    16  --   1.83127569E+02  1.60530018E+01 -1.53514281E-01  6.34642191E+00
  4    4    4      S    16  --   1.76657414E+02  1.65607623E+01 -6.29440620E-02  6.34997610E+00
  5    5    5      S    16  --   2.32256365E+02  1.62982968E+01 -2.25077777E-01  6.83803042E+00
  6    6    6      S    16  --   2.07757704E+02  1.74708788E+01  3.54539530E-01  6.73893085E+00
  7    7    7      S    16  --   1.81464974E+02  1.61402235E+01  7.80695533E-01  6.31634031E+00
  8    8    8      S    16  --   1.68542684E+02  1.64784168E+01 -1.32619905E-01  6.34778404E+00
  9    9    9      S    16  --   1.94242966E+02  1.60785376E+01 -2.74874590E-01  6.34065276E+00
  10   10   10     S    16  --   1.71191394E+02  1.63983726E+01 -8.19113813E-03  6.34228993E+00
  11   11   11     S    16  --   1.75341698E+02  1.62086935E+01 -1.78635222E-02  6.34973213E+00
  12   12   12     S    16  --   1.77785696E+02  1.61053409E+01  6.06507136E-03  6.28607200E+00
  13   13   13     S    16  --   1.96002826E+02  1.65031870E+01  1.36939529E+00  6.62387275E+00
  14   14   14     S    16  --   2.70106351E+02  1.64389280E+01 -8.58317212E-02  6.87488876E+00
  15   15   15     S    16  --   1.93709230E+02  1.60397060E+01 -1.65771236E-02  6.34890532E+00
  16   16   16     S    16  --   1.73877738E+02  1.58009299E+01 -1.09025339E-01  6.36427967E+00
  17   17   17     S    16  --   2.29587906E+02  1.69733921E+01  8.73635062E-02  6.62058577E+00
  18   18   18     S    16  --   2.11477702E+02  1.63016358E+01 -2.58023947E-01  6.71343911E+00
  19   19   19     S    16  --   1.69133060E+02  1.62099865E+01 -2.11732775E-01  6.30436015E+00
  20   20   20     S    16  --   2.03662857E+02  1.60913933E+01 -5.77727575E-02  6.34463637E+00
  21   21   21     S    16  --   1.72431487E+02  1.61472280E+01  3.14637143E-01  6.32757217E+00
  22   22   22     S    16  --   1.83327320E+02  1.62239929E+01 -2.09896080E+00  6.60504459E+00
  23   23   23     S    16  --   1.77568644E+02  1.70450335E+01  4.98316265E-01  6.37346827E+00
  24   24   24     S    16  --   1.99218846E+02  1.64178840E+01  5.97365857E-01  6.67418076E+00
  25   25   25     S    16  --   2.19580316E+02  1.63408837E+01  1.89156130E-01  6.77524482E+00
  26   26   26     S    16  --   2.38630186E+02  1.67112193E+01  4.55399572E-01  6.87036459E+00
  27   27   27     S    16  --   1.63897284E+02  1.62514655E+01 -7.08916145E-02  6.33433365E+00
  28   28   28     S    16  --   1.82527979E+02  1.60608650E+01  1.61767210E-01  6.32953961E+00
  29   29   29     S    16  --   2.33937923E+02  1.71806783E+01 -6.70791745E-01  6.87715322E+00
  30   30   30     S    16  --   2.38138509E+02  1.66443389E+01  1.94826980E+00  6.75848093E+00
  31   31   31     S    16  --   1.70406830E+02  1.61441032E+01 -9.77413060E-02  6.31037122E+00
  32   32   32     S    16  --   2.03695446E+02  1.60002526E+01 -5.73417333E-02  6.36051627E+00
  33   33   33     S    16  --   1.70115392E+02  1.60433652E+01 -3.01497296E-01  6.34764589E+00
  34   34   34     S    16  --   1.82863171E+02  1.61906860E+01 -3.18627590E-01  6.35675643E+00
  35   35   35     S    16  --   1.83301468E+02  1.72375291E+01  1.74253299E-01  6.37131007E+00
  36   36   36     S    16  --   1.75057317E+02  1.63122153E+01 -1.12900541E-02  6.32263644E+00
  37   37   37     K    19  --   1.48439942E+02  1.78340007E+01  1.88633703E-01  8.16943666E+00
  38   38   38     K    19  --   1.43142125E+02  1.77966321E+01  6.33493700E-02  8.16977386E+00
  39   39   39     K    19  --   1.48916714E+02  1.83936543E+01  6.61444691E-01  8.15623087E+00
  40   40   40     K    19  --   1.42908517E+02  1.86194367E+01 -8.07464675E-01  8.17470197E+00
  41   41   41     As   33  --   1.40090577E+02  3.20399674E+01  2.14750717E-01  1.42313433E+01
  42   42   42     As   33  --   1.36395086E+02  3.10812908E+01 -7.15174337E-02  1.42019096E+01
  43   43   43     As   33  --   1.21848870E+02  3.12923057E+01  1.03663933E-02  1.42522915E+01
  44   44   44     As   33  --   1.39155272E+02  3.07535813E+01  1.15546927E-01  1.42010576E+01
  45   45   45     As   33  --   1.46268335E+02  3.46586393E+01 -3.23869947E-01  1.42346003E+01
  46   46   46     As   33  --   1.58268411E+02  3.06761081E+01  2.98707867E-01  1.41924944E+01
  47   47   47     As   33  --   1.25677743E+02  3.13402555E+01  1.72118093E-01  1.42050046E+01
  48   48   48     As   33  --   1.46224769E+02  3.13613856E+01  5.41341270E-03  1.42080907E+01
  49   49   49     As   33  --   1.51502773E+02  3.11730912E+01 -2.61102912E-01  1.41670254E+01
  50   50   50     As   33  --   1.54522510E+02  3.91380215E+01 -1.12937243E+00  1.42098725E+01
  51   51   51     As   33  --   1.44691485E+02  3.11985639E+01  1.45450917E-02  1.41931309E+01
  52   52   52     As   33  --   1.54441803E+02  3.22513186E+01 -2.99851593E-01  1.42433198E+01
  53   53   53     Rb   37  --   2.02686562E+02  3.47115324E+01  4.39389269E-01  8.15247921E+00
  54   54   54     Rb   37  --   1.88292353E+02  3.90718217E+01 -1.69324492E+00  8.15957097E+00
  55   55   55     Rb   37  --   2.04294249E+02  3.47779174E+01 -1.22012380E-01  8.15229451E+00
  56   56   56     Rb   37  --   1.97569252E+02  3.46447734E+01 -1.12052009E-01  8.15431498E+00
  57   57   57     Ag   47  --   1.39855851E+02  4.49038222E+01 -8.85024626E-02  1.85745593E+01
  58   58   58     Ag   47  --   1.62913618E+02  4.54132013E+01 -7.71306651E-01  1.86103935E+01
  59   59   59     Hg   80  --   1.77692367E+02  8.63987806E+01  7.32942180E-01  1.94647259E+01
  60   60   60     Hg   80  --   1.81642180E+02  7.52536740E+01  2.09840225E-01  1.94823489E+01
------------------------------------------------------------------------------------------------
  Sum                            1.08055756E+04  1.44682178E+03 -1.83351667E-11  5.46000000E+02
```

critic2 took 19.1 s, reading the grids included, with 16 threads (Intel(R) Xeon(R) Processor).

The basins hold 546.000 of the cell's 546 valence electrons, and fill 1601.22 of its 1601.22 Å³. An atom's charge is the valence count that the calculation gives it, less the electrons N in its basin. Its radius is that of a sphere of the basin's volume.

| Site | Atoms | Fractional position | Valence | N | Charge (e) | Volume (Å³) | Radius (Å) |
| --- | --- | --- | --- | --- | --- | --- | --- |
| K1 | 1 | 0.178 0.914 0.863 | 9 | 8.169 | +0.831 | 22.00 | 1.74 |
| K2 | 1 | 0.233 0.949 0.344 | 9 | 8.170 | +0.830 | 21.21 | 1.72 |
| K3 | 1 | 0.650 0.744 0.282 | 9 | 8.156 | +0.844 | 22.07 | 1.74 |
| K4 | 1 | 0.039 0.563 0.154 | 9 | 8.175 | +0.825 | 21.18 | 1.72 |
| Rb1 | 1 | 0.847 0.137 0.232 | 9 | 8.152 | +0.848 | 30.04 | 1.93 |
| Rb2 | 1 | 0.820 0.217 0.757 | 9 | 8.160 | +0.840 | 27.90 | 1.88 |
| Rb3 | 1 | 0.460 0.387 0.155 | 9 | 8.152 | +0.848 | 30.27 | 1.93 |
| Rb4 | 1 | 0.051 0.600 0.711 | 9 | 8.154 | +0.846 | 29.28 | 1.91 |
| Ag1 | 1 | 0.737 0.955 0.674 | 19 | 18.575 | +0.425 | 20.72 | 1.70 |
| Ag2 | 1 | 0.717 0.787 0.843 | 19 | 18.610 | +0.390 | 24.14 | 1.79 |
| Hg1 | 1 | 0.432 0.383 0.638 | 20 | 19.465 | +0.535 | 26.33 | 1.85 |
| Hg2 | 1 | 0.407 0.447 0.400 | 20 | 19.482 | +0.518 | 26.92 | 1.86 |
| As1 | 1 | 0.304 0.014 0.113 | 15 | 14.231 | +0.769 | 20.76 | 1.70 |
| As2 | 1 | 0.172 0.025 0.583 | 15 | 14.202 | +0.798 | 20.21 | 1.69 |
| As3 | 1 | 0.759 0.922 0.485 | 15 | 14.252 | +0.748 | 18.06 | 1.63 |
| As4 | 1 | 0.703 0.025 0.948 | 15 | 14.201 | +0.799 | 20.62 | 1.70 |
| As5 | 1 | 0.922 0.293 0.025 | 15 | 14.235 | +0.765 | 21.67 | 1.73 |
| As6 | 1 | 0.926 0.399 0.511 | 15 | 14.193 | +0.807 | 23.45 | 1.78 |
| As7 | 1 | 0.408 0.244 0.482 | 15 | 14.205 | +0.795 | 18.62 | 1.64 |
| As8 | 1 | 0.355 0.339 0.871 | 15 | 14.208 | +0.792 | 21.67 | 1.73 |
| As9 | 1 | 0.568 0.596 0.981 | 15 | 14.167 | +0.833 | 22.45 | 1.75 |
| As10 | 1 | 0.562 0.695 0.604 | 15 | 14.210 | +0.790 | 22.90 | 1.76 |
| As11 | 1 | 0.166 0.653 0.387 | 15 | 14.193 | +0.807 | 21.44 | 1.72 |
| As12 | 1 | 0.080 0.746 0.031 | 15 | 14.243 | +0.757 | 22.89 | 1.76 |
| S1 | 1 | 0.622 0.939 0.826 | 6 | 6.747 | -0.747 | 29.03 | 1.91 |
| S2 | 1 | 0.360 0.102 0.230 | 6 | 6.846 | -0.846 | 35.80 | 2.04 |
| S3 | 1 | 0.527 0.141 0.921 | 6 | 6.346 | -0.346 | 27.14 | 1.86 |
| S4 | 1 | 0.391 0.821 0.016 | 6 | 6.350 | -0.350 | 26.18 | 1.84 |
| S5 | 1 | 0.764 0.947 0.352 | 6 | 6.838 | -0.838 | 34.42 | 2.02 |
| S6 | 1 | 0.081 0.031 0.713 | 6 | 6.739 | -0.739 | 30.79 | 1.94 |
| S7 | 1 | 0.418 0.829 0.610 | 6 | 6.316 | -0.316 | 26.89 | 1.86 |
| S8 | 1 | 0.443 0.847 0.483 | 6 | 6.348 | -0.348 | 24.98 | 1.81 |
| S9 | 1 | 0.471 0.890 0.135 | 6 | 6.341 | -0.341 | 28.78 | 1.90 |
| S10 | 1 | 0.501 0.089 0.607 | 6 | 6.342 | -0.342 | 25.37 | 1.82 |
| S11 | 1 | 0.614 0.214 0.038 | 6 | 6.350 | -0.350 | 25.98 | 1.84 |
| S12 | 1 | 0.549 0.114 0.481 | 6 | 6.286 | -0.286 | 26.35 | 1.85 |
| S13 | 1 | 0.312 0.272 0.739 | 6 | 6.624 | -0.624 | 29.04 | 1.91 |
| S14 | 1 | 0.956 0.345 0.159 | 6 | 6.875 | -0.875 | 40.03 | 2.12 |
| S15 | 1 | 0.178 0.457 0.861 | 6 | 6.349 | -0.349 | 28.70 | 1.90 |
| S16 | 1 | 0.005 0.100 0.919 | 6 | 6.364 | -0.364 | 25.77 | 1.83 |
| S17 | 1 | 0.527 0.301 0.367 | 6 | 6.621 | -0.621 | 34.02 | 2.01 |
| S18 | 1 | 0.808 0.396 0.640 | 6 | 6.713 | -0.713 | 31.34 | 1.96 |
| S19 | 1 | 0.035 0.153 0.558 | 6 | 6.304 | -0.304 | 25.06 | 1.82 |
| S20 | 1 | 0.098 0.182 0.435 | 6 | 6.345 | -0.345 | 30.18 | 1.93 |
| S21 | 1 | 0.091 0.169 0.036 | 6 | 6.328 | -0.328 | 25.55 | 1.83 |
| S22 | 1 | 0.242 0.475 0.547 | 6 | 6.605 | -0.605 | 27.17 | 1.86 |
| S23 | 1 | 0.260 0.513 0.984 | 6 | 6.373 | -0.373 | 26.31 | 1.85 |
| S24 | 1 | 0.353 0.566 0.311 | 6 | 6.674 | -0.674 | 29.52 | 1.92 |
| S25 | 1 | 0.996 0.709 0.894 | 6 | 6.775 | -0.775 | 32.54 | 1.98 |
| S26 | 1 | 0.603 0.611 0.119 | 6 | 6.870 | -0.870 | 35.36 | 2.04 |
| S27 | 1 | 0.906 0.866 0.033 | 6 | 6.334 | -0.334 | 24.29 | 1.80 |
| S28 | 1 | 0.658 0.411 0.852 | 6 | 6.330 | -0.330 | 27.05 | 1.86 |
| S29 | 1 | 0.128 0.739 0.284 | 6 | 6.877 | -0.877 | 34.67 | 2.02 |
| S30 | 1 | 0.553 0.657 0.735 | 6 | 6.758 | -0.758 | 35.29 | 2.03 |
| S31 | 1 | 0.801 0.531 0.486 | 6 | 6.310 | -0.310 | 25.25 | 1.82 |
| S32 | 1 | 0.867 0.558 0.364 | 6 | 6.361 | -0.361 | 30.18 | 1.93 |
| S33 | 1 | 0.736 0.472 0.973 | 6 | 6.348 | -0.348 | 25.21 | 1.82 |
| S34 | 1 | 0.876 0.772 0.616 | 6 | 6.357 | -0.357 | 27.10 | 1.86 |
| S35 | 1 | 0.002 0.945 0.145 | 6 | 6.371 | -0.371 | 27.16 | 1.86 |
| S36 | 1 | 0.922 0.796 0.490 | 6 | 6.323 | -0.323 | 25.94 | 1.84 |

For an error bar the charges were found again in r²SCAN with lighter settings: 500 eV, a 2×1×1 mesh, a grid of 90×180×192 points and no rVV10.

```
* Integrated atomic properties
# Integrable properties 1 to 4
# Id   cp   ncp   Name  Z   mult     Volume            Pop             Lap          electrons
  1    1    1      S    16  --   1.95585132E+02  1.68899388E+01 -1.03566974E+00  6.75153569E+00
  2    2    2      S    16  --   2.41398485E+02  1.64167249E+01 -3.73912397E-02  6.84956075E+00
  3    3    3      S    16  --   1.83460035E+02  1.58593251E+01 -3.30048496E-01  6.34878236E+00
  4    4    4      S    16  --   1.77259817E+02  1.65551750E+01  8.82476873E-02  6.35217904E+00
  5    5    5      S    16  --   2.32048559E+02  1.61490624E+01 -3.47810566E-01  6.83999611E+00
  6    6    6      S    16  --   2.07244195E+02  1.63491977E+01  3.33062607E-02  6.73967245E+00
  7    7    7      S    16  --   1.82187709E+02  1.59258215E+01  3.42361448E-01  6.31848421E+00
  8    8    8      S    16  --   1.68700350E+02  1.58303369E+01  3.15798579E-01  6.34940726E+00
  9    9    9      S    16  --   1.94423566E+02  1.61037263E+01  8.39114916E-02  6.34197919E+00
  10   10   10     S    16  --   1.71477962E+02  1.62619312E+01 -2.10756467E-01  6.34306758E+00
  11   11   11     S    16  --   1.75523295E+02  1.57843872E+01 -2.05937298E-01  6.35179146E+00
  12   12   12     S    16  --   1.78140199E+02  1.55003633E+01 -3.79727103E-01  6.28777872E+00
  13   13   13     S    16  --   1.95908427E+02  2.10816664E+01 -5.23573819E-01  6.62642986E+00
  14   14   14     S    16  --   2.70261189E+02  1.67308733E+01  2.66049475E-01  6.87898989E+00
  15   15   15     S    16  --   1.93962624E+02  1.68425760E+01 -5.86315660E-01  6.35241407E+00
  16   16   16     S    16  --   1.73838592E+02  1.58951618E+01 -2.94783044E-02  6.36588018E+00
  17   17   17     S    16  --   2.28798186E+02  1.60028131E+01  5.58555587E-02  6.62095129E+00
  18   18   18     S    16  --   2.11609669E+02  1.66933318E+01  5.18987402E-01  6.71866206E+00
  19   19   19     S    16  --   1.69247796E+02  1.59395685E+01  1.62002215E-02  6.30603542E+00
  20   20   20     S    16  --   2.03688932E+02  1.59302761E+01 -2.32934781E-01  6.34581063E+00
  21   21   21     S    16  --   1.72791353E+02  1.61368973E+01 -2.64813000E-01  6.32906769E+00
  22   22   22     S    16  --   1.83881980E+02  1.62231458E+01  1.45533872E-01  6.61039881E+00
  23   23   23     S    16  --   1.78035981E+02  1.60849114E+01 -4.22713318E-02  6.37532306E+00
  24   24   24     S    16  --   1.99566103E+02  1.66431961E+01 -2.48988885E-01  6.67785054E+00
  25   25   25     S    16  --   2.19500888E+02  1.62945466E+01  1.02032506E-01  6.78083209E+00
  26   26   26     S    16  --   2.38336612E+02  1.78678876E+01 -2.90811137E-01  6.87415473E+00
  27   27   27     S    16  --   1.64282395E+02  1.61373895E+01 -1.52507008E-01  6.33679634E+00
  28   28   28     S    16  --   1.82383064E+02  1.61063820E+01  1.92794006E-01  6.33057403E+00
  29   29   29     S    16  --   2.33759621E+02  1.63194597E+01  4.24161488E-01  6.88320711E+00
  30   30   30     S    16  --   2.38296523E+02  1.67018892E+01  2.30112544E-01  6.76404575E+00
  31   31   31     S    16  --   1.70293978E+02  1.60059676E+01  2.29855978E-01  6.31364884E+00
  32   32   32     S    16  --   2.03859785E+02  1.61850603E+01  1.33222394E-01  6.36318661E+00
  33   33   33     S    16  --   1.70410772E+02  1.77235348E+01 -3.12385783E-01  6.35009745E+00
  34   34   34     S    16  --   1.82842956E+02  1.77001699E+01 -3.71223591E-01  6.35823383E+00
  35   35   35     S    16  --   1.83179144E+02  1.83202325E+01  2.20862652E-01  6.37326612E+00
  36   36   36     S    16  --   1.75064928E+02  1.72833745E+01 -1.78951608E-01  6.32427530E+00
  37   37   37     K    19  --   1.48876613E+02  1.73955214E+01 -7.24387256E-02  8.16732576E+00
  38   38   38     K    19  --   1.43159046E+02  1.98968580E+01  7.52462585E-01  8.16718122E+00
  39   39   39     K    19  --   1.49197578E+02  1.80841038E+01 -1.73294035E-01  8.15400921E+00
  40   40   40     K    19  --   1.42808345E+02  1.70547206E+01 -6.56901781E-02  8.17211848E+00
  41   41   41     As   33  --   1.39719578E+02  3.05952327E+01  1.48181738E-01  1.42268574E+01
  42   42   42     As   33  --   1.36693096E+02  3.06077156E+01  1.36503956E-01  1.42009224E+01
  43   43   43     As   33  --   1.21471206E+02  3.43961254E+01 -3.11528474E-01  1.42469532E+01
  44   44   44     As   33  --   1.38987849E+02  3.09318258E+01 -1.32443944E-01  1.41959712E+01
  45   45   45     As   33  --   1.45858315E+02  3.20353098E+01  2.02854356E-01  1.42288403E+01
  46   46   46     As   33  --   1.58587342E+02  3.18621365E+01  6.84532679E-02  1.41885558E+01
  47   47   47     As   33  --   1.25317527E+02  3.07747686E+01 -1.48634196E-01  1.42019481E+01
  48   48   48     As   33  --   1.45884855E+02  3.45031978E+01  4.55635800E-01  1.42016873E+01
  49   49   49     As   33  --   1.51115120E+02  3.15046677E+01 -2.80368094E-01  1.41604706E+01
  50   50   50     As   33  --   1.54090612E+02  3.12477952E+01 -1.54291429E-01  1.42036131E+01
  51   51   51     As   33  --   1.44296882E+02  3.07245112E+01  1.74526090E-02  1.41854287E+01
  52   52   52     As   33  --   1.53968421E+02  3.20639979E+01  2.30552601E-01  1.42362710E+01
  53   53   53     Rb   37  --   2.02930186E+02  3.44947012E+01  1.92409719E-01  8.15019084E+00
  54   54   54     Rb   37  --   1.88460506E+02  3.49174808E+01  5.76174766E-01  8.15738734E+00
  55   55   55     Rb   37  --   2.04517519E+02  3.44827631E+01 -2.48643795E-01  8.14976686E+00
  56   56   56     Rb   37  --   1.97813652E+02  3.45347078E+01  3.18433286E-01  8.15199564E+00
  57   57   57     Ag   47  --   1.39714253E+02  4.47976933E+01 -2.19495676E-01  1.85739452E+01
  58   58   58     Ag   47  --   1.62177877E+02  4.46752680E+01  1.46119235E+00  1.86063380E+01
  59   59   59     Hg   80  --   1.77261705E+02  7.53305071E+01 -4.07179954E-01  1.94597891E+01
  60   60   60     Hg   80  --   1.81416686E+02  7.24042765E+01  3.60037228E-02  1.94780703E+01
------------------------------------------------------------------------------------------------
  Sum                            1.08055756E+04  1.42579219E+03 -6.14620160E-12  5.46000004E+02
```

critic2 took 12.4 s, reading the grids included, with 16 threads (AMD EPYC).

Then they were found with those settings in the hybrid HSE06.

```
       N       E                     dE             d eps       ncg     rms          rms(c)
DAV:   1    -0.305076972737E+03   -0.30508E+03   -0.19576E+01  1600   0.164E+01    0.845E+00
DAV:   2    -0.305243696216E+03   -0.16672E+00   -0.13094E+00  1856   0.334E+00    0.927E+00
DAV:   3    -0.305214093140E+03    0.29603E-01   -0.11032E-01  2064   0.132E+00    0.738E+00
DAV:   4    -0.305194072484E+03    0.20021E-01   -0.41247E-02  1800   0.740E-01    0.595E+00
DAV:   5    -0.305185361461E+03    0.87110E-02   -0.90726E-03  1232   0.410E-01    0.444E+00
DAV:   6    -0.305180523878E+03    0.48376E-02   -0.44550E-03  1072   0.237E-01    0.327E+00
DAV:   7    -0.305177757611E+03    0.27663E-02   -0.14112E-03   784   0.173E-01    0.243E+00
DAV:   8    -0.305176231359E+03    0.15263E-02   -0.10208E-03   760   0.168E-01    0.181E+00
DAV:   9    -0.305175419730E+03    0.81163E-03   -0.91423E-04   712   0.153E-01    0.135E+00
DAV:  10    -0.305175007048E+03    0.41268E-03   -0.70527E-04   688   0.135E-01    0.100E+00
DAV:  11    -0.305174804417E+03    0.20263E-03   -0.56208E-04   688   0.122E-01    0.740E-01
DAV:  12    -0.305174712823E+03    0.91594E-04   -0.40816E-04   688   0.101E-01    0.545E-01
DAV:  13    -0.305174675572E+03    0.37251E-04   -0.30191E-04   688   0.888E-02    0.400E-01
DAV:  14    -0.305174664780E+03    0.10792E-04   -0.21149E-04   688   0.725E-02
   1 F= -.30517466E+03 E0= -.30517466E+03  d E =-.449483-106
```

```
* Integrated atomic properties
# Integrable properties 1 to 4
# Id   cp   ncp   Name  Z   mult     Volume            Pop             Lap          electrons
  1    1    1      S    16  --   1.95797200E+02  1.68973641E+01 -1.08198236E+00  6.75922108E+00
  2    2    2      S    16  --   2.41720871E+02  1.64288427E+01 -4.85242360E-02  6.86135407E+00
  3    3    3      S    16  --   1.83601406E+02  1.58721924E+01 -3.23691502E-01  6.36158559E+00
  4    4    4      S    16  --   1.77636233E+02  1.65716382E+01  5.91491186E-02  6.36848032E+00
  5    5    5      S    16  --   2.32253423E+02  1.61581681E+01 -3.26504548E-01  6.84877432E+00
  6    6    6      S    16  --   2.07671291E+02  1.63614779E+01  1.20520893E-02  6.75195598E+00
  7    7    7      S    16  --   1.82527102E+02  1.59387558E+01  3.39949764E-01  6.33148342E+00
  8    8    8      S    16  --   1.68741670E+02  1.58440593E+01  3.05196408E-01  6.36313994E+00
  9    9    9      S    16  --   1.94521502E+02  1.61160771E+01  7.48310567E-02  6.35427241E+00
  10   10   10     S    16  --   1.71655534E+02  1.62743818E+01 -2.29902521E-01  6.35582920E+00
  11   11   11     S    16  --   1.75576845E+02  1.57982414E+01 -1.86028056E-01  6.36565438E+00
  12   12   12     S    16  --   1.78302589E+02  1.55119956E+01 -3.37033045E-01  6.29972802E+00
  13   13   13     S    16  --   1.96431141E+02  2.11013040E+01 -5.09109840E-01  6.64606482E+00
  14   14   14     S    16  --   2.70703677E+02  1.67410340E+01  2.27199477E-01  6.88934016E+00
  15   15   15     S    16  --   1.94026482E+02  1.68547079E+01 -5.82187719E-01  6.36459201E+00
  16   16   16     S    16  --   1.73903051E+02  1.59076950E+01 -2.31944617E-02  6.37834774E+00
  17   17   17     S    16  --   2.29248748E+02  1.60194449E+01  5.75204377E-02  6.63827451E+00
  18   18   18     S    16  --   2.12310083E+02  1.67144176E+01  6.22260352E-01  6.73999642E+00
  19   19   19     S    16  --   1.69524532E+02  1.59543137E+01  4.80901641E-02  6.32090148E+00
  20   20   20     S    16  --   2.03599749E+02  1.59404832E+01 -2.35955880E-01  6.35661146E+00
  21   21   21     S    16  --   1.72922954E+02  1.61511543E+01 -2.99108435E-01  6.34328596E+00
  22   22   22     S    16  --   1.84861404E+02  1.62520001E+01  1.30074400E-01  6.63951367E+00
  23   23   23     S    16  --   1.78268741E+02  1.60995618E+01 -1.44494269E-02  6.39001524E+00
  24   24   24     S    16  --   2.00109297E+02  1.66640156E+01 -2.48817434E-01  6.69872678E+00
  25   25   25     S    16  --   2.19975637E+02  1.63089932E+01  1.51543430E-01  6.79513599E+00
  26   26   26     S    16  --   2.38785300E+02  1.78846878E+01 -3.46804187E-01  6.89054989E+00
  27   27   27     S    16  --   1.64568378E+02  1.61504766E+01 -1.58191211E-01  6.34977791E+00
  28   28   28     S    16  --   1.82583961E+02  1.61204851E+01  2.09335021E-01  6.34463841E+00
  29   29   29     S    16  --   2.34076210E+02  1.63347599E+01  3.94326664E-01  6.89792806E+00
  30   30   30     S    16  --   2.39039492E+02  1.67155627E+01  1.95867437E-01  6.77785507E+00
  31   31   31     S    16  --   1.70604988E+02  1.60244391E+01  2.24628860E-01  6.33227612E+00
  32   32   32     S    16  --   2.04059270E+02  1.61967085E+01  1.42965165E-01  6.37511101E+00
  33   33   33     S    16  --   1.70644042E+02  1.77379496E+01 -2.97638129E-01  6.36451996E+00
  34   34   34     S    16  --   1.83137220E+02  1.77132818E+01 -3.46983644E-01  6.37146649E+00
  35   35   35     S    16  --   1.83180334E+02  1.83302749E+01  2.18269820E-01  6.38339083E+00
  36   36   36     S    16  --   1.75089521E+02  1.72960357E+01 -2.78432891E-01  6.33697902E+00
  37   37   37     K    19  --   1.49387388E+02  1.73966754E+01 -5.76840946E-02  8.16855849E+00
  38   38   38     K    19  --   1.43369373E+02  1.98987330E+01  6.69585996E-01  8.16854152E+00
  39   39   39     K    19  --   1.49565593E+02  1.80855389E+01 -1.78356417E-01  8.15508735E+00
  40   40   40     K    19  --   1.42999434E+02  1.70565609E+01 -7.15033213E-02  8.17375640E+00
  41   41   41     As   33  --   1.39075989E+02  3.05593157E+01  1.78729074E-01  1.41904079E+01
  42   42   42     As   33  --   1.35935157E+02  3.05654947E+01  1.38378708E-01  1.41589145E+01
  43   43   43     As   33  --   1.20866231E+02  3.43587997E+01 -1.78988136E-01  1.42092799E+01
  44   44   44     As   33  --   1.38138920E+02  3.08861814E+01 -1.22601460E-01  1.41503595E+01
  45   45   45     As   33  --   1.45113189E+02  3.19966346E+01  2.61366725E-01  1.41898778E+01
  46   46   46     As   33  --   1.57756757E+02  3.18178961E+01  6.78254576E-02  1.41444356E+01
  47   47   47     As   33  --   1.24621308E+02  3.07382240E+01 -1.57553255E-01  1.41651888E+01
  48   48   48     As   33  --   1.45158319E+02  3.44630885E+01  4.41786645E-01  1.41612837E+01
  49   49   49     As   33  --   1.50380619E+02  3.14625619E+01 -2.39166003E-01  1.41179063E+01
  50   50   50     As   33  --   1.53142630E+02  3.12049991E+01 -1.51114774E-01  1.41607985E+01
  51   51   51     As   33  --   1.43772629E+02  3.06895389E+01  1.90277653E-02  1.41500131E+01
  52   52   52     As   33  --   1.52940664E+02  3.20194443E+01  2.23642772E-01  1.41916069E+01
  53   53   53     Rb   37  --   2.03378809E+02  3.44964608E+01  1.84080240E-01  8.15184582E+00
  54   54   54     Rb   37  --   1.88809159E+02  3.49187784E+01  5.51695070E-01  8.15863950E+00
  55   55   55     Rb   37  --   2.04993718E+02  3.44843734E+01 -2.09272646E-01  8.15124821E+00
  56   56   56     Rb   37  --   1.98230018E+02  3.45365592E+01  3.02599364E-01  8.15382137E+00
  57   57   57     Ag   47  --   1.39526490E+02  4.48148504E+01 -1.75671541E-01  1.85876761E+01
  58   58   58     Ag   47  --   1.61395755E+02  4.46869126E+01  1.44618823E+00  1.86154450E+01
  59   59   59     Hg   80  --   1.75624155E+02  7.52987940E+01 -5.21582343E-01  1.94283721E+01
  60   60   60     Hg   80  --   1.79733386E+02  7.23760720E+01  3.98678032E-02  1.94501616E+01
------------------------------------------------------------------------------------------------
  Sum                            1.08055756E+04  1.42579947E+03 -1.30036260E-11  5.46000004E+02
```

The error bar is the root of the sum of the squares of the two changes in each element's mean. It covers the settings and the choice between these two functionals, and not the choice of how to divide space.

| Element | First run (e) | Lighter settings (e) | HSE06 (e) | ± |
| --- | --- | --- | --- | --- |
| Rb | +0.845 | +0.848 | +0.846 | 0.003 |
| K | +0.832 | +0.835 | +0.834 | 0.003 |
| Ag | +0.408 | +0.410 | +0.398 | 0.012 |
| Hg | +0.527 | +0.531 | +0.561 | 0.030 |
| As | +0.788 | +0.794 | +0.834 | 0.041 |
| S | -0.501 | -0.504 | -0.518 | 0.014 |

Hirshfeld's rule divides space otherwise. It shares the density at each point among the atoms in proportion to their free, neutral densities, and usually gives smaller charges. Here it was applied to the smooth valence density of the first run.

```
* Integrated atomic properties
# Integrable properties 1 to 4
# Id   cp   ncp   Name  Z   mult     Volume            Pop             Lap          electrons
  1    1    1      S    16  --   1.53538462E+02  1.62800666E+01 -2.96406237E-01  6.24198443E+00
  2    2    2      S    16  --   1.84075143E+02  1.75767180E+01 -7.02917344E-01  6.32116204E+00
  3    3    3      S    16  --   1.60090381E+02  1.57491766E+01 -4.37138779E-01  6.05752207E+00
  4    4    4      S    16  --   1.56367745E+02  1.62650628E+01 -4.24044291E-01  6.06882232E+00
  5    5    5      S    16  --   1.77927845E+02  1.57257172E+01 -7.06709240E-01  6.29111169E+00
  6    6    6      S    16  --   1.65911173E+02  1.69645058E+01 -4.13398706E-01  6.25750348E+00
  7    7    7      S    16  --   1.56974099E+02  1.58539834E+01 -3.31560144E-01  6.04322360E+00
  8    8    8      S    16  --   1.47701189E+02  1.61775406E+01 -4.38924087E-01  6.06260266E+00
  9    9    9      S    16  --   1.65376841E+02  1.57764059E+01 -4.74572993E-01  6.05166523E+00
  10   10   10     S    16  --   1.52098685E+02  1.61027316E+01 -3.86799925E-01  6.06038809E+00
  11   11   11     S    16  --   1.53447491E+02  1.59124221E+01 -4.43426270E-01  6.06863943E+00
  12   12   12     S    16  --   1.57321235E+02  1.58332378E+01 -3.83154663E-01  6.03010358E+00
  13   13   13     S    16  --   1.65396894E+02  1.60699502E+01 -3.16849785E-01  6.21175271E+00
  14   14   14     S    16  --   1.96412261E+02  1.58484364E+01 -7.65371775E-01  6.30857803E+00
  15   15   15     S    16  --   1.68057686E+02  1.57421417E+01 -3.97433292E-01  6.06655871E+00
  16   16   16     S    16  --   1.52826796E+02  1.54927243E+01 -4.24360405E-01  6.07086161E+00
  17   17   17     S    16  --   1.82254553E+02  1.65151117E+01 -3.64722777E-01  6.18368994E+00
  18   18   18     S    16  --   1.70397990E+02  1.58269843E+01 -4.51167257E-01  6.25845841E+00
  19   19   19     S    16  --   1.52940515E+02  1.59553987E+01 -3.58362976E-01  6.06524531E+00
  20   20   20     S    16  --   1.73296916E+02  1.57848403E+01 -4.21354111E-01  6.05400061E+00
  21   21   21     S    16  --   1.52528561E+02  1.58596329E+01 -4.48244778E-01  6.05474527E+00
  22   22   22     S    16  --   1.55398246E+02  1.57937525E+01 -2.63357890E-01  6.18893229E+00
  23   23   23     S    16  --   1.53898096E+02  1.67321732E+01 -4.80678780E-01  6.07565225E+00
  24   24   24     S    16  --   1.61105956E+02  1.59421129E+01 -3.72021241E-01  6.21662386E+00
  25   25   25     S    16  --   1.69120641E+02  1.58152954E+01 -4.55241418E-01  6.27312752E+00
  26   26   26     S    16  --   1.77760674E+02  1.61170877E+01 -7.33535805E-01  6.30129034E+00
  27   27   27     S    16  --   1.45508419E+02  1.59644323E+01 -3.82568338E-01  6.06352643E+00
  28   28   28     S    16  --   1.60344128E+02  1.57837196E+01 -3.56805544E-01  6.06847493E+00
  29   29   29     S    16  --   1.76870248E+02  1.65860469E+01 -7.57799042E-01  6.30697356E+00
  30   30   30     S    16  --   1.85270910E+02  1.61326932E+01 -4.43498770E-01  6.27111148E+00
  31   31   31     S    16  --   1.53858807E+02  1.58771613E+01 -3.25191625E-01  6.05776564E+00
  32   32   32     S    16  --   1.68466457E+02  1.57000528E+01 -4.55029353E-01  6.07392666E+00
  33   33   33     S    16  --   1.50161255E+02  1.57458163E+01 -4.47577922E-01  6.06536166E+00
  34   34   34     S    16  --   1.57040450E+02  1.58880821E+01 -3.76366928E-01  6.06898696E+00
  35   35   35     S    16  --   1.57207979E+02  1.69170018E+01 -4.81183814E-01  6.06614555E+00
  36   36   36     S    16  --   1.53543318E+02  1.60287986E+01 -4.45245849E-01  6.05351518E+00
  37   37   37     K    19  --   2.39677152E+02  1.85286762E+01  1.44562345E+00  8.85867431E+00
  38   38   38     K    19  --   2.24869840E+02  1.84949409E+01  1.39129283E+00  8.86277332E+00
  39   39   39     K    19  --   2.43583217E+02  1.90795814E+01  1.36655299E+00  8.83636326E+00
  40   40   40     K    19  --   2.32555293E+02  1.92957405E+01  1.30331886E+00  8.84646421E+00
  41   41   41     As   33  --   1.68024399E+02  3.26406200E+01  4.88823078E-01  1.47811505E+01
  42   42   42     As   33  --   1.64805915E+02  3.16964402E+01  5.35294323E-01  1.47675278E+01
  43   43   43     As   33  --   1.50464321E+02  3.18849282E+01  5.43139425E-01  1.47924653E+01
  44   44   44     As   33  --   1.67691560E+02  3.13545418E+01  5.27982805E-01  1.47541791E+01
  45   45   45     As   33  --   1.73306036E+02  3.52462359E+01  4.26156348E-01  1.47720813E+01
  46   46   46     As   33  --   1.93393521E+02  3.13012312E+01  6.05611015E-01  1.47737497E+01
  47   47   47     As   33  --   1.60030426E+02  3.19778237E+01  6.57267671E-01  1.47904391E+01
  48   48   48     As   33  --   1.75300427E+02  3.19733117E+01  5.07483041E-01  1.47694452E+01
  49   49   49     As   33  --   1.84376938E+02  3.18043196E+01  5.18139945E-01  1.47489550E+01
  50   50   50     As   33  --   1.86322121E+02  3.97565744E+01  5.07071096E-01  1.47799555E+01
  51   51   51     As   33  --   1.76164208E+02  3.18356453E+01  5.18829107E-01  1.47794456E+01
  52   52   52     As   33  --   1.80552835E+02  3.28106214E+01  4.25502798E-01  1.47529564E+01
  53   53   53     Rb   37  --   3.11807313E+02  3.53773534E+01  1.42680594E+00  8.81390484E+00
  54   54   54     Rb   37  --   2.73418631E+02  3.97767249E+01  1.57045936E+00  8.85922120E+00
  55   55   55     Rb   37  --   3.04472080E+02  3.54271986E+01  1.39764090E+00  8.79751497E+00
  56   56   56     Rb   37  --   3.07344321E+02  3.53329075E+01  1.50629970E+00  8.83763262E+00
  57   57   57     Ag   47  --   1.59468406E+02  4.51726816E+01 -2.32787181E-01  1.88415750E+01
  58   58   58     Ag   47  --   1.78466573E+02  4.56378800E+01 -3.48383065E-01  1.88312979E+01
  59   59   59     Hg   80  --   1.89442826E+02  8.66144382E+01 -4.40724865E-01  1.96803841E+01
  60   60   60     Hg   80  --   1.89539172E+02  7.54643508E+01 -4.84377423E-01  1.96918100E+01
------------------------------------------------------------------------------------------------
  Sum                            1.08055756E+04  1.44682178E+03  1.08414444E-10  5.46000000E+02
```

critic2 took 33.2 s, reading the grids included, with 16 threads (Intel(R) Xeon(R) Processor).

| Element | Valence | Mean N | Hirshfeld charge (e) | Bader charge (e) |
| --- | --- | --- | --- | --- |
| Rb | 9 | 8.827 | +0.173 | +0.845 |
| K | 9 | 8.851 | +0.149 | +0.832 |
| Ag | 19 | 18.836 | +0.164 | +0.408 |
| Hg | 20 | 19.686 | +0.314 | +0.527 |
| As | 15 | 14.772 | +0.228 | +0.788 |
| S | 6 | 6.138 | -0.138 | -0.501 |

The nominal charges are oxidation states that were assumed with the composition, and not calculated, so they need not be this structure's. Against them the mean Bader charges are Rb +0.85 for +1 (85%), K +0.83 for +1 (83%), Ag +0.41 for +1 (41%), Hg +0.53 for +1 (53%), As +0.79 for +5 (16%) and S -0.50 for -2 (25%).

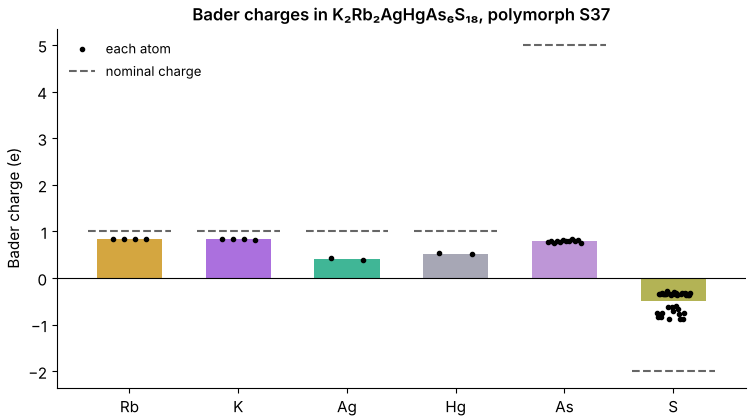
The Bader charge of each atom (dots) and each element's mean (bars), with the assumed nominal charges (dashed).

Neighbours are pairs with no third atom in the sphere that they span, and within 1.2 times either atom's nearest distance, with each distance scaled by the two covalent radii. A contact with under a fifth of the density of the densest one between the same elements is left out, as is one whose line dips twice. Along each pair's straight line the density of all electrons was interpolated, and its least value found. That lies close to the bond critical point of an unbent bond. It is low where closed shells touch, and higher where electrons are shared. Its place divides the distance into two radii.

| Pair | Distance (Å) | In the cell | Least density (e/Å³) | First radius (Å) | Second radius (Å) |
| --- | --- | --- | --- | --- | --- |
| S31–S32 | 2.049 | 1 | 1.025 | 1.02 | 1.02 |
| S28–S33 | 2.055 | 1 | 1.019 | 1.03 | 1.03 |
| S7–S8 | 2.056 | 1 | 1.017 | 1.03 | 1.03 |
| S16–S21 | 2.060 | 1 | 1.008 | 1.03 | 1.03 |
| S34–S36 | 2.060 | 1 | 1.007 | 1.03 | 1.03 |
| S19–S20 | 2.061 | 1 | 1.008 | 1.03 | 1.03 |
| S27–S35 | 2.062 | 1 | 1.003 | 1.03 | 1.03 |
| S4–S9 | 2.063 | 1 | 1.001 | 1.03 | 1.03 |
| S15–S23 | 2.063 | 1 | 1.003 | 1.03 | 1.03 |
| S11–S3 | 2.066 | 1 | 0.997 | 1.03 | 1.03 |
| S10–S12 | 2.067 | 1 | 0.996 | 1.03 | 1.03 |
| As3–S5 | 2.150 | 1 | 0.858 | 0.99 | 1.16 |
| As1–S2 | 2.154 | 1 | 0.861 | 1.06 | 1.10 |
| As9–S26 | 2.159 | 1 | 0.854 | 0.99 | 1.17 |
| As2–S6 | 2.162 | 1 | 0.850 | 0.99 | 1.17 |
| As10–S30 | 2.162 | 1 | 0.847 | 0.99 | 1.17 |
| As5–S14 | 2.169 | 1 | 0.841 | 1.06 | 1.11 |
| As11–S29 | 2.173 | 1 | 0.838 | 1.00 | 1.17 |
| As12–S25 | 2.189 | 1 | 0.812 | 1.01 | 1.18 |
| As7–S17 | 2.196 | 1 | 0.805 | 1.01 | 1.19 |
| As8–S13 | 2.202 | 1 | 0.799 | 1.06 | 1.15 |
| As4–S1 | 2.213 | 1 | 0.780 | 1.06 | 1.15 |
| As6–S18 | 2.227 | 1 | 0.764 | 1.07 | 1.16 |
| As8–S28 | 2.279 | 1 | 0.720 | 1.09 | 1.19 |
| As7–S20 | 2.285 | 1 | 0.709 | 1.10 | 1.19 |
| As11–S24 | 2.285 | 1 | 0.686 | 1.07 | 1.21 |
| As7–S12 | 2.287 | 1 | 0.711 | 1.10 | 1.19 |
| As12–S27 | 2.295 | 1 | 0.692 | 1.08 | 1.22 |
| As8–S15 | 2.297 | 1 | 0.692 | 1.08 | 1.22 |
| As2–S19 | 2.303 | 1 | 0.681 | 1.08 | 1.22 |
| As1–S35 | 2.313 | 1 | 0.672 | 1.09 | 1.23 |
| As4–S3 | 2.313 | 1 | 0.674 | 1.09 | 1.23 |
| As6–S31 | 2.314 | 1 | 0.676 | 1.09 | 1.23 |
| As3–S8 | 2.317 | 1 | 0.668 | 1.09 | 1.23 |
| As10–S34 | 2.318 | 1 | 0.669 | 1.09 | 1.23 |
| As9–S33 | 2.320 | 1 | 0.661 | 1.09 | 1.23 |
| As5–S11 | 2.322 | 1 | 0.658 | 1.09 | 1.23 |
| As12–S4 | 2.328 | 1 | 0.657 | 1.09 | 1.23 |
| As4–S16 | 2.329 | 1 | 0.659 | 1.09 | 1.23 |
| As9–S23 | 2.329 | 1 | 0.647 | 1.09 | 1.23 |
| As5–S21 | 2.330 | 1 | 0.650 | 1.10 | 1.23 |
| As3–S36 | 2.337 | 1 | 0.646 | 1.10 | 1.24 |
| As11–S32 | 2.343 | 1 | 0.631 | 1.10 | 1.24 |
| As6–S22 | 2.347 | 1 | 0.616 | 1.10 | 1.24 |
| As2–S10 | 2.350 | 1 | 0.626 | 1.10 | 1.25 |
| As1–S9 | 2.356 | 1 | 0.619 | 1.11 | 1.25 |
| As10–S7 | 2.359 | 1 | 0.619 | 1.11 | 1.25 |
| Hg2–S24 | 2.393 | 1 | 0.623 | 1.22 | 1.17 |
| Hg2–S17 | 2.466 | 1 | 0.540 | 1.23 | 1.23 |
| Hg1–S13 | 2.483 | 1 | 0.522 | 1.24 | 1.24 |
| Hg1–S22 | 2.494 | 1 | 0.511 | 1.25 | 1.25 |
| Hg1–S18 | 2.597 | 1 | 0.413 | 1.30 | 1.30 |
| Hg2–S22 | 2.666 | 1 | 0.369 | 1.33 | 1.33 |
| Ag2–S1 | 2.478 | 1 | 0.446 | 1.21 | 1.26 |
| Ag2–S25 | 2.515 | 1 | 0.416 | 1.23 | 1.28 |
| Ag1–S6 | 2.521 | 1 | 0.414 | 1.24 | 1.29 |
| Ag2–S30 | 2.561 | 1 | 0.380 | 1.25 | 1.31 |
| Ag1–S1 | 2.575 | 1 | 0.360 | 1.26 | 1.31 |
| Ag1–S7 | 2.787 | 1 | 0.254 | 1.34 | 1.45 |
| Ag1–S10 | 2.975 | 1 | 0.171 | 1.43 | 1.55 |
| Ag1–As3 | 2.973 | 1 | 0.193 | 1.46 | 1.52 |
| Hg1–As7 | 3.058 | 1 | 0.192 | 1.50 | 1.56 |
| K3–S26 | 3.077 | 1 | 0.094 | 1.45 | 1.63 |
| K2–S2 | 3.083 | 1 | 0.109 | 1.42 | 1.66 |
| K3–S5 | 3.105 | 1 | 0.103 | 1.43 | 1.68 |
| K1–S6 | 3.143 | 1 | 0.088 | 1.45 | 1.70 |
| K1–S1 | 3.147 | 1 | 0.094 | 1.45 | 1.70 |
| K2–S8 | 3.155 | 1 | 0.082 | 1.48 | 1.67 |
| K2–S29 | 3.159 | 1 | 0.090 | 1.45 | 1.71 |
| K4–S29 | 3.159 | 1 | 0.094 | 1.45 | 1.71 |
| K4–S24 | 3.197 | 1 | 0.081 | 1.47 | 1.73 |
| K4–S23 | 3.221 | 1 | 0.071 | 1.51 | 1.71 |
| K3–S24 | 3.223 | 1 | 0.077 | 1.48 | 1.74 |
| K1–S25 | 3.230 | 1 | 0.083 | 1.49 | 1.74 |
| K4–S14 | 3.237 | 1 | 0.080 | 1.49 | 1.75 |
| K4–S26 | 3.237 | 1 | 0.080 | 1.49 | 1.75 |
| K1–S16 | 3.240 | 1 | 0.074 | 1.49 | 1.75 |
| K2–S5 | 3.262 | 1 | 0.075 | 1.50 | 1.76 |
| K1–S4 | 3.266 | 1 | 0.072 | 1.50 | 1.76 |
| K3–S29 | 3.333 | 1 | 0.065 | 1.53 | 1.80 |
| K1–S27 | 3.409 | 1 | 0.056 | 1.57 | 1.84 |
| K2–S35 | 3.409 | 1 | 0.047 | 1.60 | 1.81 |
| K4–S33 | 3.494 | 1 | 0.037 | 1.64 | 1.85 |
| K4–S32 | 3.561 | 1 | 0.030 | 1.67 | 1.89 |
| K2–S12 | 3.568 | 1 | 0.039 | 1.61 | 1.96 |
| K3–S9 | 3.585 | 1 | 0.033 | 1.65 | 1.94 |
| K3–S29 | 3.623 | 1 | 0.039 | 1.63 | 1.99 |
| K3–S32 | 3.634 | 1 | 0.033 | 1.67 | 1.96 |
| K3–S36 | 3.648 | 1 | 0.030 | 1.68 | 1.97 |
| K2–S5 | 3.697 | 1 | 0.033 | 1.66 | 2.03 |
| Rb4–S25 | 3.254 | 1 | 0.084 | 1.59 | 1.66 |
| Rb4–S18 | 3.343 | 1 | 0.082 | 1.60 | 1.74 |
| Rb1–S2 | 3.353 | 1 | 0.082 | 1.61 | 1.74 |
| Rb2–S18 | 3.365 | 1 | 0.075 | 1.62 | 1.75 |
| Rb3–S11 | 3.368 | 1 | 0.070 | 1.62 | 1.75 |
| Rb1–S14 | 3.399 | 1 | 0.075 | 1.63 | 1.77 |
| Rb1–S35 | 3.413 | 1 | 0.066 | 1.64 | 1.77 |
| Rb4–S34 | 3.414 | 1 | 0.069 | 1.64 | 1.78 |
| Rb2–S10 | 3.416 | 1 | 0.065 | 1.64 | 1.78 |
| Rb2–S13 | 3.435 | 1 | 0.068 | 1.65 | 1.79 |
| Rb4–S15 | 3.452 | 1 | 0.060 | 1.66 | 1.80 |
| Rb3–S26 | 3.463 | 1 | 0.068 | 1.63 | 1.84 |
| Rb4–S22 | 3.470 | 1 | 0.060 | 1.67 | 1.80 |
| Rb4–S30 | 3.471 | 1 | 0.065 | 1.67 | 1.80 |
| Rb2–S16 | 3.484 | 1 | 0.061 | 1.67 | 1.81 |
| Rb3–S14 | 3.484 | 1 | 0.065 | 1.67 | 1.81 |
| Rb2–S28 | 3.491 | 1 | 0.058 | 1.68 | 1.82 |
| Rb1–S20 | 3.518 | 1 | 0.049 | 1.72 | 1.79 |
| Rb2–S3 | 3.530 | 1 | 0.057 | 1.69 | 1.84 |
| Rb1–S5 | 3.532 | 1 | 0.051 | 1.70 | 1.84 |
| Rb2–S6 | 3.562 | 1 | 0.054 | 1.71 | 1.85 |
| Rb3–S14 | 3.579 | 1 | 0.055 | 1.68 | 1.90 |
| Rb1–S21 | 3.615 | 1 | 0.045 | 1.74 | 1.88 |
| Rb2–S19 | 3.639 | 1 | 0.038 | 1.78 | 1.86 |
| Rb3–S24 | 3.647 | 1 | 0.041 | 1.75 | 1.90 |
| Rb1–S2 | 3.677 | 1 | 0.046 | 1.73 | 1.95 |
| Rb3–S17 | 3.684 | 1 | 0.036 | 1.77 | 1.92 |
| Rb1–S11 | 3.707 | 1 | 0.038 | 1.78 | 1.93 |
| Rb4–S30 | 3.713 | 1 | 0.042 | 1.75 | 1.97 |
| Rb3–S23 | 3.722 | 1 | 0.039 | 1.79 | 1.94 |
| Rb3–S33 | 3.732 | 1 | 0.038 | 1.75 | 1.98 |
| Rb2–S13 | 3.740 | 1 | 0.040 | 1.76 | 1.98 |
| Rb4–S31 | 3.848 | 1 | 0.028 | 1.85 | 2.00 |
| K1–Ag2 | 3.475 | 1 | 0.048 | 1.60 | 1.88 |
| K4–As12 | 3.456 | 1 | 0.054 | 1.56 | 1.90 |
| K4–As11 | 3.802 | 1 | 0.046 | 1.63 | 2.17 |
| K1–As12 | 3.804 | 1 | 0.042 | 1.67 | 2.13 |
| Rb3–Hg2 | 3.908 | 1 | 0.032 | 1.84 | 2.07 |
| Rb2–Ag1 | 3.977 | 1 | 0.027 | 1.91 | 2.07 |
| K4–Rb3 | 4.205 | 1 | 0.012 | 2.02 | 2.19 |
| K4–Rb3 | 4.501 | 1 | 0.013 | 2.21 | 2.30 |
| K2–Rb1 | 4.536 | 1 | 0.013 | 2.27 | 2.27 |
| K2–K3 | 4.573 | 1 | 0.012 | 2.29 | 2.29 |

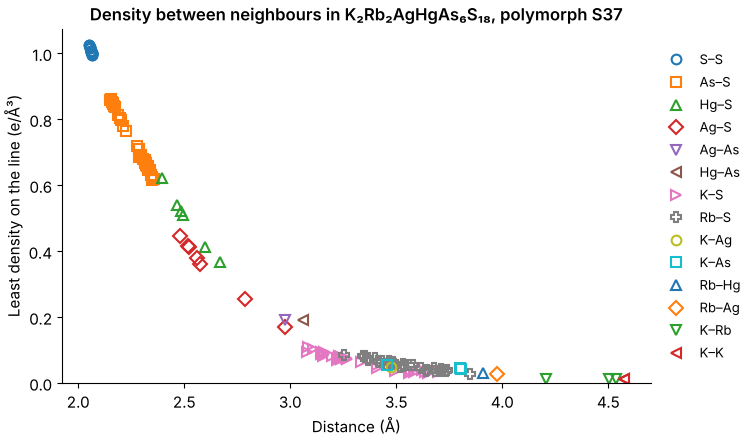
The least electron density on the straight line between each pair of neighbours, against their distance.

This is the density in e/Å³ along the densest contact of each pair of elements, against the share of the way from the first atom to the second.

| Share | S–S, 2.05 Å | As–S, 2.15 Å | Hg–S, 2.39 Å | Ag–S, 2.48 Å | Ag–As, 2.97 Å | Hg–As, 3.06 Å | K–S, 3.08 Å | Rb–S, 3.25 Å | K–Ag, 3.48 Å | K–As, 3.46 Å | Rb–Hg, 3.91 Å | Rb–Ag, 3.98 Å | K–Rb, 4.50 Å | K–K, 4.57 Å |
| --- | --- | --- | --- | --- | --- | --- | --- | --- | --- | --- | --- | --- | --- | --- |
| 0.15 | 15.3 | 39.5 | 36.8 | 18.9 | 14.2 | 16.6 | 4.15 | 5.32 | 3.62 | 3.66 | 3.04 | 2.92 | 2.11 | 2.02 |
| 0.20 | 3.93 | 12.7 | 15.1 | 11.5 | 6.56 | 6.84 | 2.65 | 2.39 | 1.94 | 1.98 | 1.51 | 1.44 | 0.714 | 0.664 |
| 0.25 | 1.73 | 4.22 | 7.37 | 5.6 | 2.62 | 2.75 | 1.35 | 1.33 | 0.844 | 0.867 | 0.684 | 0.631 | 0.217 | 0.197 |
| 0.30 | 1.34 | 1.83 | 3.5 | 2.54 | 1.09 | 1.17 | 0.627 | 0.681 | 0.343 | 0.354 | 0.282 | 0.254 | 0.0682 | 0.061 |
| 0.35 | 1.21 | 1.14 | 1.75 | 1.21 | 0.512 | 0.56 | 0.289 | 0.33 | 0.142 | 0.147 | 0.115 | 0.102 | 0.0268 | 0.0239 |
| 0.40 | 1.12 | 0.927 | 1.01 | 0.675 | 0.288 | 0.308 | 0.151 | 0.164 | 0.0693 | 0.0725 | 0.052 | 0.046 | 0.016 | 0.0145 |
| 0.45 | 1.05 | 0.865 | 0.714 | 0.479 | 0.207 | 0.212 | 0.11 | 0.0973 | 0.0489 | 0.0544 | 0.0328 | 0.0289 | 0.0133 | 0.0123 |
| 0.50 | 1.02 | 0.863 | 0.625 | 0.449 | 0.195 | 0.193 | 0.122 | 0.085 | 0.0528 | 0.0655 | 0.0343 | 0.0283 | 0.0129 | 0.0119 |
| 0.55 | 1.04 | 0.908 | 0.654 | 0.512 | 0.23 | 0.226 | 0.174 | 0.112 | 0.0746 | 0.101 | 0.0509 | 0.0383 | 0.0144 | 0.0123 |
| 0.60 | 1.1 | 0.996 | 0.761 | 0.649 | 0.313 | 0.308 | 0.271 | 0.178 | 0.124 | 0.167 | 0.0897 | 0.0616 | 0.021 | 0.0146 |
| 0.65 | 1.19 | 1.11 | 0.923 | 0.851 | 0.461 | 0.454 | 0.434 | 0.303 | 0.232 | 0.28 | 0.173 | 0.115 | 0.0443 | 0.0239 |
| 0.70 | 1.31 | 1.25 | 1.12 | 1.1 | 0.686 | 0.675 | 0.683 | 0.515 | 0.496 | 0.469 | 0.364 | 0.243 | 0.12 | 0.061 |
| 0.75 | 1.71 | 1.53 | 1.34 | 1.35 | 1.13 | 1.08 | 1.01 | 0.82 | 1.24 | 0.767 | 0.874 | 0.62 | 0.345 | 0.197 |
| 0.80 | 3.91 | 3.1 | 2.08 | 1.92 | 2.67 | 2.37 | 1.35 | 1.18 | 3.53 | 1.47 | 2.46 | 1.9 | 0.943 | 0.664 |
| 0.85 | 15.3 | 12.2 | 7.41 | 6.22 | 10.8 | 9.43 | 2.36 | 1.91 | 9.94 | 5.17 | 7.9 | 6.48 | 2.21 | 2.01 |

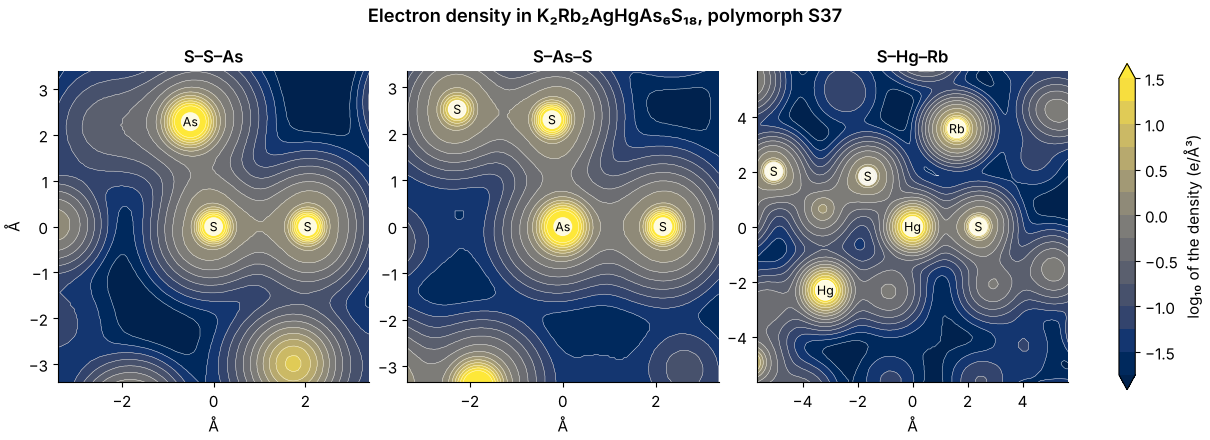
The density of all electrons in planes through S–S–As, S–As–S and S–Hg–Rb, with contours a quarter of a decade apart. Atoms within 0.35 Å of a plane are labelled.

The electron localisation function, ELF, is near 1 where electrons pair, 0.5 in a uniform gas, and near 0 between closed shells. It was found from the smooth valence orbitals on a grid of 42×90×96 points, so it is only qualitative near a nucleus, and means nothing inside the cores. These are its values along the same lines.

| Share | S–S | As–S | Hg–S | Ag–S | Ag–As | Hg–As | K–S | Rb–S | K–Ag | K–As | Rb–Hg | Rb–Ag | K–Rb | K–K |
| --- | --- | --- | --- | --- | --- | --- | --- | --- | --- | --- | --- | --- | --- | --- |
| 0.25 | 0.57 | 0.55 | 0.57 | 0.59 | 0.52 | 0.51 | 0.85 | 0.89 | 0.83 | 0.84 | 0.86 | 0.85 | 0.56 | 0.55 |
| 0.30 | 0.72 | 0.65 | 0.47 | 0.48 | 0.38 | 0.42 | 0.75 | 0.84 | 0.65 | 0.68 | 0.73 | 0.69 | 0.13 | 0.12 |
| 0.35 | 0.79 | 0.72 | 0.36 | 0.31 | 0.25 | 0.31 | 0.40 | 0.66 | 0.26 | 0.28 | 0.38 | 0.31 | 0.02 | 0.01 |
| 0.40 | 0.82 | 0.74 | 0.28 | 0.18 | 0.17 | 0.21 | 0.10 | 0.27 | 0.04 | 0.04 | 0.06 | 0.05 | 0.01 | 0.01 |
| 0.45 | 0.82 | 0.75 | 0.26 | 0.16 | 0.14 | 0.15 | 0.05 | 0.05 | 0.02 | 0.03 | 0.02 | 0.01 | 0.01 | 0.01 |
| 0.50 | 0.82 | 0.77 | 0.38 | 0.29 | 0.22 | 0.21 | 0.15 | 0.05 | 0.05 | 0.14 | 0.03 | 0.02 | 0.01 | 0.01 |
| 0.55 | 0.81 | 0.78 | 0.58 | 0.55 | 0.46 | 0.48 | 0.53 | 0.19 | 0.12 | 0.63 | 0.11 | 0.06 | 0.01 | 0.01 |
| 0.60 | 0.80 | 0.78 | 0.75 | 0.78 | 0.70 | 0.76 | 0.80 | 0.57 | 0.17 | 0.90 | 0.24 | 0.11 | 0.01 | 0.01 |
| 0.65 | 0.76 | 0.76 | 0.82 | 0.87 | 0.80 | 0.86 | 0.88 | 0.79 | 0.22 | 0.92 | 0.32 | 0.16 | 0.08 | 0.01 |
| 0.70 | 0.68 | 0.69 | 0.82 | 0.88 | 0.85 | 0.89 | 0.90 | 0.85 | 0.29 | 0.90 | 0.35 | 0.22 | 0.44 | 0.12 |
| 0.75 | 0.53 | 0.55 | 0.76 | 0.85 | 0.84 | 0.88 | 0.90 | 0.87 | 0.42 | 0.90 | 0.40 | 0.32 | 0.77 | 0.54 |

| Pair | Mean ELF where the density is least |
| --- | --- |
| S–S | 0.82 |
| As–S | 0.74 |
| Hg–S | 0.34 |
| Ag–S | 0.21 |
| Ag–As | 0.19 |
| Hg–As | 0.19 |
| K–S | 0.03 |
| Rb–S | 0.03 |
| K–Ag | 0.02 |
| K–As | 0.02 |
| Rb–Hg | 0.02 |
| Rb–Ag | 0.02 |
| K–Rb | 0.01 |
| K–K | 0.01 |

Its maxima above 0.6 that lie over 0.45 Å from every nucleus mark bonding pairs, lone pairs, or the closed outer shell of an anion or a cation. One this close to a heavy atom can lie inside its core. In a void with almost no density the function is unreliable. Those over 0.5 Å beyond the nearest atom's covalent radius aren't listed. This is the highest beside each site.

| Nearest site | ELF | Fractional position | Distance (Å) | Next nearest | Its distance (Å) |
| --- | --- | --- | --- | --- | --- |
| S12 | 0.95 | 0.667 0.133 0.479 | 0.83 | S10 | 2.45 |
| S27 | 0.95 | 0.786 0.844 0.042 | 0.88 | S35 | 2.42 |
| S16 | 0.95 | 0.071 0.056 0.917 | 0.85 | S21 | 2.41 |
| S34 | 0.95 | 0.952 0.733 0.625 | 0.85 | S36 | 2.39 |
| S11 | 0.95 | 0.548 0.256 0.042 | 0.82 | S3 | 2.43 |
| S4 | 0.95 | 0.452 0.778 0.010 | 0.82 | S9 | 2.46 |
| S28 | 0.95 | 0.643 0.456 0.823 | 0.85 | S33 | 2.39 |
| S3 | 0.95 | 0.405 0.122 0.927 | 0.87 | S11 | 2.41 |
| S21 | 0.95 | 0.214 0.189 0.031 | 0.88 | S16 | 2.41 |
| S31 | 0.95 | 0.857 0.578 0.521 | 0.88 | S32 | 2.46 |
| S8 | 0.95 | 0.381 0.889 0.469 | 0.84 | K2 | 2.45 |
| S33 | 0.95 | 0.857 0.500 0.969 | 0.90 | S28 | 2.42 |
| S35 | 0.95 | 0.929 0.989 0.146 | 0.89 | S27 | 2.42 |
| S7 | 0.95 | 0.310 0.822 0.625 | 0.79 | S8 | 2.50 |
| S23 | 0.95 | 0.190 0.556 0.990 | 0.85 | S15 | 2.39 |
| S15 | 0.95 | 0.238 0.489 0.823 | 0.88 | S23 | 2.52 |
| S10 | 0.95 | 0.524 0.144 0.635 | 0.90 | S12 | 2.44 |
| S20 | 0.95 | 0.095 0.133 0.406 | 0.82 | S19 | 2.44 |
| S36 | 0.95 | 0.048 0.811 0.490 | 0.87 | S34 | 2.43 |
| S9 | 0.95 | 0.595 0.911 0.135 | 0.87 | S4 | 2.46 |
| S19 | 0.95 | 0.095 0.200 0.594 | 0.89 | S20 | 2.47 |
| S32 | 0.95 | 0.786 0.589 0.344 | 0.84 | S31 | 2.45 |
| S13 | 0.93 | 0.190 0.256 0.729 | 0.85 | As8 | 2.58 |
| S24 | 0.93 | 0.452 0.600 0.312 | 0.80 | K3 | 2.49 |
| S22 | 0.93 | 0.238 0.533 0.562 | 0.89 | As6 | 2.78 |
| S17 | 0.93 | 0.452 0.278 0.323 | 0.86 | As7 | 2.60 |
| S18 | 0.93 | 0.833 0.344 0.656 | 0.87 | Rb2 | 2.56 |
| As11 | 0.93 | 0.214 0.667 0.469 | 1.30 | S8 | 2.92 |
| S1 | 0.93 | 0.500 0.933 0.823 | 0.84 | K1 | 2.34 |
| S25 | 0.93 | 0.976 0.656 0.885 | 0.80 | As12 | 2.56 |
| As10 | 0.93 | 0.524 0.644 0.531 | 1.31 | S31 | 2.81 |
| S6 | 0.93 | 0.071 0.089 0.729 | 0.89 | As2 | 2.58 |
| As1 | 0.92 | 0.310 0.022 0.031 | 1.29 | S21 | 2.84 |
| As12 | 0.92 | 0.071 0.700 0.094 | 1.25 | K4 | 2.30 |
| As8 | 0.92 | 0.333 0.300 0.938 | 1.23 | S3 | 2.89 |
| S26 | 0.92 | 0.595 0.667 0.135 | 0.86 | K3 | 2.47 |
| S30 | 0.92 | 0.429 0.633 0.740 | 0.90 | As10 | 2.54 |
| S14 | 0.92 | 0.952 0.300 0.188 | 0.84 | As5 | 2.53 |
| S2 | 0.92 | 0.452 0.144 0.219 | 0.87 | As1 | 2.52 |
| As5 | 0.92 | 0.952 0.311 0.948 | 1.28 | S21 | 2.87 |
| S29 | 0.92 | 0.167 0.711 0.240 | 0.85 | K4 | 2.51 |
| S5 | 0.92 | 0.738 0.000 0.344 | 0.86 | As3 | 2.59 |
| As6 | 0.91 | 0.929 0.344 0.448 | 1.23 | S20 | 2.84 |
| As4 | 0.91 | 0.690 0.000 0.021 | 1.23 | S27 | 2.67 |
| As2 | 0.91 | 0.167 0.978 0.510 | 1.28 | K2 | 2.69 |
| As9 | 0.91 | 0.571 0.644 0.927 | 1.15 | Ag2 | 2.70 |
| Rb1 | 0.90 | 0.952 0.156 0.229 | 0.75 | S2 | 3.04 |
| Rb4 | 0.90 | 0.119 0.644 0.719 | 0.76 | S30 | 2.99 |
| Rb3 | 0.90 | 0.548 0.411 0.135 | 0.76 | S26 | 2.99 |
| Rb2 | 0.90 | 0.881 0.222 0.719 | 0.76 | S19 | 2.95 |
| As7 | 0.89 | 0.405 0.278 0.531 | 0.89 | Hg1 | 2.18 |
| As3 | 0.89 | 0.786 0.956 0.531 | 0.84 | Ag1 | 2.28 |
| K3 | 0.88 | 0.690 0.767 0.250 | 0.68 | S26 | 2.94 |
| K1 | 0.88 | 0.214 0.878 0.844 | 0.68 | S1 | 2.89 |
| K2 | 0.88 | 0.310 0.933 0.323 | 0.70 | S29 | 2.99 |
| K4 | 0.88 | 0.976 0.556 0.188 | 0.71 | S32 | 2.90 |
| Ag2 | 0.62 | 0.786 0.778 0.844 | 0.51 | S25 | 2.05 |
| Ag1 | 0.62 | 0.738 0.956 0.708 | 0.54 | S1 | 2.07 |
| Hg1 | 0.61 | 0.500 0.389 0.635 | 0.48 | S18 | 2.13 |
| Hg2 | 0.61 | 0.381 0.456 0.427 | 0.49 | S22 | 2.18 |

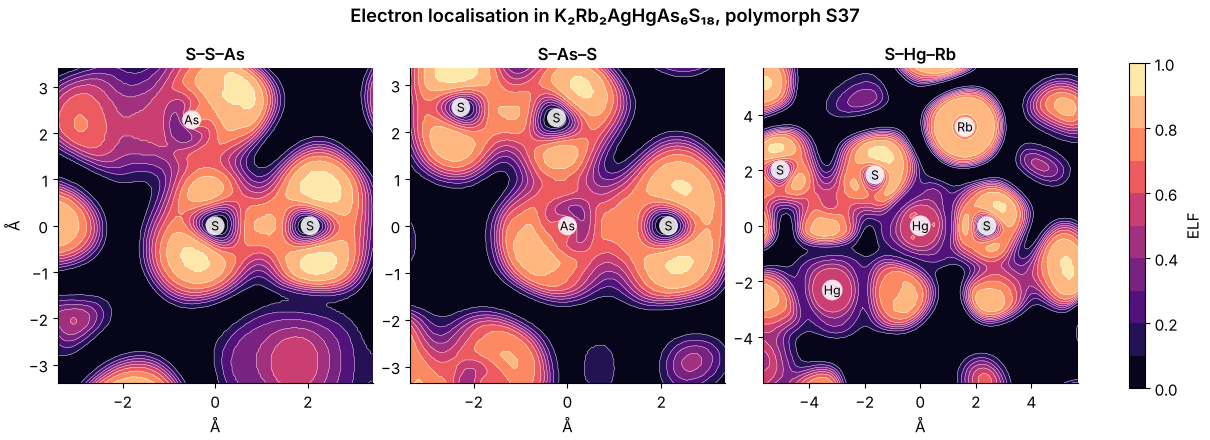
The electron localisation function of the valence electrons in planes through S–S–As, S–As–S and S–Hg–Rb. Atoms within 0.35 Å of a plane are labelled, and values inside their cores mean nothing. Any specks or ragged edges where the density is low are numerical noise.

VASP averages an electron's electrostatic energy in the smooth density over a small sphere round each nucleus. Between atoms of one element, a lower energy tends to bind the core electrons more tightly. It isn't a core level, which also feels exchange and correlation, and the true shape of the atom's own shells inside its sphere. So calculated core levels can split by more or less. These are VASP's values in eV, with the atoms in order of atomic number.

```
 average (electrostatic) potential at core
       1-141.8255       2-140.7886       3-142.7092       4-142.4649       5-141.0349
       6-141.5170       7-142.8428       8-142.6625       9-142.2970      10-142.8885
      11-142.6223      12-142.9563      13-141.9317      14-141.1061      15-142.6220
      16-142.7144      17-142.1758      18-141.8507      19-142.7349      20-142.8409
      21-142.5601      22-142.4188      23-142.5197      24-141.6875      25-141.3730
      26-140.9370      27-142.5483      28-142.7008      29-140.7268      30-141.4200
      31-142.9545      32-142.4961      33-142.4863      34-142.7213      35-142.3481
      36-142.5577      37 -83.4268      38 -83.1493      39 -83.1353      40 -83.2820
      41 -39.4792      42 -39.9648      43 -39.7788      44 -39.9521      45 -39.7290
      46 -40.0792      47 -40.2037      48 -39.9028      49 -39.6339      50 -39.7903
      51 -39.5227      52 -39.7046      53 -58.0868      54 -58.2822      55 -58.3866
      56 -58.2265      57 -96.0786      58 -96.0771      59 -98.4592      60 -98.4547
```

| Site | Energy at the core (eV) | Below the element's mean (eV) | Madelung potential of the Bader charges (V) | Of the nominal charges (V) |
| --- | --- | --- | --- | --- |
| K1 | -83.427 | +0.18 | -5.64 | -9.08 |
| K2 | -83.149 | -0.10 | -6.26 | -11.14 |
| K3 | -83.135 | -0.11 | -6.94 | -12.29 |
| K4 | -83.282 | +0.03 | -6.07 | -8.45 |
| Rb1 | -58.087 | -0.16 | -6.39 | -13.11 |
| Rb2 | -58.282 | +0.04 | -5.31 | -11.08 |
| Rb3 | -58.387 | +0.14 | -5.61 | -10.63 |
| Rb4 | -58.227 | -0.02 | -5.97 | -9.54 |
| Ag1 | -96.079 | 0.00 | -3.64 | -8.73 |
| Ag2 | -96.077 | 0.00 | -4.62 | -10.18 |
| Hg1 | -98.459 | 0.00 | -4.26 | -6.72 |
| Hg2 | -98.455 | 0.00 | -4.44 | -8.23 |
| As1 | -39.479 | -0.33 | -7.33 | -40.91 |
| As2 | -39.965 | +0.15 | -6.29 | -35.92 |
| As3 | -39.779 | -0.03 | -6.03 | -35.28 |
| As4 | -39.952 | +0.14 | -6.69 | -38.93 |
| As5 | -39.729 | -0.08 | -6.50 | -38.62 |
| As6 | -40.079 | +0.27 | -6.53 | -33.44 |
| As7 | -40.204 | +0.39 | -6.06 | -35.61 |
| As8 | -39.903 | +0.09 | -6.48 | -39.50 |
| As9 | -39.634 | -0.18 | -8.00 | -36.78 |
| As10 | -39.790 | -0.02 | -6.68 | -35.96 |
| As11 | -39.523 | -0.29 | -7.68 | -37.57 |
| As12 | -39.705 | -0.11 | -6.92 | -36.00 |
| S1 | -141.826 | -0.37 | +6.49 | +19.52 |
| S2 | -140.789 | -1.41 | +6.04 | +15.39 |
| S3 | -142.709 | +0.51 | +2.94 | +15.31 |
| S4 | -142.465 | +0.27 | +2.36 | +17.58 |
| S5 | -141.035 | -1.16 | +6.53 | +17.05 |
| S6 | -141.517 | -0.68 | +6.22 | +18.55 |
| S7 | -142.843 | +0.65 | +2.65 | +17.29 |
| S8 | -142.662 | +0.47 | +3.41 | +19.66 |
| S9 | -142.297 | +0.10 | +1.56 | +11.80 |
| S10 | -142.888 | +0.69 | +3.16 | +15.87 |
| S11 | -142.622 | +0.43 | +3.05 | +16.23 |
| S12 | -142.956 | +0.76 | +2.40 | +16.36 |
| S13 | -141.932 | -0.26 | +5.60 | +18.39 |
| S14 | -141.106 | -1.09 | +7.08 | +17.77 |
| S15 | -142.622 | +0.43 | +2.33 | +13.76 |
| S16 | -142.714 | +0.52 | +3.12 | +14.58 |
| S17 | -142.176 | -0.02 | +5.42 | +20.61 |
| S18 | -141.851 | -0.34 | +6.46 | +20.96 |
| S19 | -142.735 | +0.54 | +2.68 | +17.61 |
| S20 | -142.841 | +0.65 | +2.98 | +16.76 |
| S21 | -142.560 | +0.36 | +2.65 | +16.11 |
| S22 | -142.419 | +0.22 | +6.36 | +26.09 |
| S23 | -142.520 | +0.32 | +2.86 | +17.19 |
| S24 | -141.688 | -0.51 | +5.71 | +18.44 |
| S25 | -141.373 | -0.82 | +6.21 | +22.01 |
| S26 | -140.937 | -1.26 | +6.75 | +19.62 |
| S27 | -142.548 | +0.35 | +2.18 | +16.68 |
| S28 | -142.701 | +0.51 | +2.29 | +13.60 |
| S29 | -140.727 | -1.47 | +6.71 | +18.66 |
| S30 | -141.420 | -0.78 | +5.94 | +21.24 |
| S31 | -142.954 | +0.76 | +2.63 | +18.68 |
| S32 | -142.496 | +0.30 | +2.40 | +14.17 |
| S33 | -142.486 | +0.29 | +2.56 | +16.29 |
| S34 | -142.721 | +0.53 | +3.11 | +17.36 |
| S35 | -142.348 | +0.15 | +2.08 | +11.72 |
| S36 | -142.558 | +0.36 | +2.80 | +18.91 |

The Madelung potentials are Ewald sums over point charges at the other nuclei. A higher one binds electrons more tightly, but it leaves out the atom's own charge and the shapes of its neighbours, so it need not follow small shifts. Their energy, E = ½ Σ qV, is -1.66 eV per atom with the Bader charges and -29.98 with the nominal ones.

## Thermal expansion and heat capacity of polymorph S37

The phonons here are calculated in the learned interatomic potential that was used for the structure search.

A harmonic crystal doesn't expand. A real one does because its frequencies change with strain, so that straining it can lower the phonons' free energy at the cost of some elastic energy. Two routes are taken. The first expands to first order about the static structure, which gives every direction. The second finds the least of the free energy over several volumes, which also gives the bulk modulus against temperature, but it keeps the static shape of the cell at each volume. Neither includes the change of frequency that the phonons' own amplitudes bring.

### Polymorph S37

The structure (P1, 60 atoms) was taken from DFT and relaxed again in the learned potential, since phonons need a structure at rest in the forces that are used. Its volume went from 26.687 to 26.310 Å³ per atom, a change of −1.4%, and the furthest that an atom moved within the cell was 0.100 Å. The conventional cell is then a = 6.866, b = 14.843 and c = 15.725 Å, with α = 94.5°, β = 93.1° and γ = 98.0°.

The force constants come from moving each of the 60 atoms of the primitive cell by ±0.02 Å along three axes, in a supercell of 1560 atoms whose shortest repeat is 36.1 Å. On a mesh of 12×6×4 wave vectors, which avoids Γ, the frequencies reach 15.08 THz and average 5.71 THz. The lowest is 0.07 THz, so none is imaginary.

The mesh's modes are spread as follows, per atom of the crystal. Each mode is divided among the elements by their shares of its kinetic energy.

| Frequency (THz) | All | S | K | As | Rb | Ag | Hg |
| --- | --- | --- | --- | --- | --- | --- | --- |
| 0.00 to 0.50 | 0.0413 | 0.0109 | 0.0016 | 0.0071 | 0.0049 | 0.0125 | 0.0043 |
| 0.50 to 1.01 | 0.1574 | 0.0475 | 0.0065 | 0.0321 | 0.0164 | 0.0178 | 0.0370 |
| 1.01 to 1.51 | 0.2279 | 0.0732 | 0.0135 | 0.0517 | 0.0440 | 0.0243 | 0.0212 |
| 1.51 to 2.01 | 0.2421 | 0.0813 | 0.0217 | 0.0552 | 0.0515 | 0.0171 | 0.0153 |
| 2.01 to 2.51 | 0.2314 | 0.0830 | 0.0254 | 0.0601 | 0.0510 | 0.0063 | 0.0056 |
| 2.51 to 3.02 | 0.2145 | 0.0898 | 0.0323 | 0.0602 | 0.0201 | 0.0075 | 0.0046 |
| 3.02 to 3.52 | 0.1354 | 0.0638 | 0.0225 | 0.0411 | 0.0037 | 0.0018 | 0.0024 |
| 3.52 to 4.02 | 0.1882 | 0.1064 | 0.0264 | 0.0473 | 0.0048 | 0.0021 | 0.0012 |
| 4.02 to 4.53 | 0.1595 | 0.1163 | 0.0177 | 0.0206 | 0.0017 | 0.0020 | 0.0012 |
| 4.53 to 5.03 | 0.0767 | 0.0552 | 0.0104 | 0.0096 | 0.0003 | 0.0006 | 0.0005 |
| 5.03 to 5.53 | 0.1273 | 0.1079 | 0.0057 | 0.0122 | 0.0007 | 0.0004 | 0.0004 |
| 5.53 to 6.03 | 0.0766 | 0.0591 | 0.0104 | 0.0059 | 0.0002 | 0.0009 | 0.0002 |
| 6.03 to 6.54 | 0.1292 | 0.1093 | 0.0042 | 0.0124 | 0.0002 | 0.0020 | 0.0010 |
| 6.54 to 7.04 | 0.1091 | 0.0892 | 0.0013 | 0.0154 | 0.0002 | 0.0029 | 0.0002 |
| 7.04 to 7.54 | 0.0167 | 0.0139 | 0.0000 | 0.0010 | 0.0000 | 0.0018 | 0.0000 |
| 7.54 to 8.05 | 0.0197 | 0.0174 | 0.0000 | 0.0015 | 0.0000 | 0.0000 | 0.0007 |
| 8.05 to 8.55 | 0.0470 | 0.0428 | 0.0000 | 0.0014 | 0.0000 | 0.0000 | 0.0027 |
| 9.05 to 9.55 | 0.0167 | 0.0124 | 0.0000 | 0.0042 | 0.0000 | 0.0000 | 0.0001 |
| 9.55 to 10.06 | 0.0833 | 0.0595 | 0.0000 | 0.0234 | 0.0000 | 0.0000 | 0.0003 |
| 10.06 to 10.56 | 0.0612 | 0.0455 | 0.0001 | 0.0148 | 0.0000 | 0.0000 | 0.0009 |
| 10.56 to 11.06 | 0.1882 | 0.1382 | 0.0001 | 0.0499 | 0.0000 | 0.0000 | 0.0001 |
| 11.06 to 11.56 | 0.0534 | 0.0398 | 0.0000 | 0.0135 | 0.0000 | 0.0000 | 0.0000 |
| 11.56 to 12.07 | 0.0472 | 0.0347 | 0.0000 | 0.0124 | 0.0000 | 0.0000 | 0.0000 |
| 12.07 to 12.57 | 0.0499 | 0.0360 | 0.0000 | 0.0138 | 0.0000 | 0.0000 | 0.0000 |
| 12.57 to 13.07 | 0.0779 | 0.0558 | 0.0000 | 0.0220 | 0.0000 | 0.0000 | 0.0000 |
| 13.07 to 13.58 | 0.0389 | 0.0284 | 0.0000 | 0.0104 | 0.0000 | 0.0000 | 0.0000 |
| 14.08 to 14.58 | 0.0218 | 0.0217 | 0.0000 | 0.0000 | 0.0000 | 0.0000 | 0.0000 |
| 14.58 to 15.08 | 0.1616 | 0.1609 | 0.0000 | 0.0006 | 0.0000 | 0.0000 | 0.0000 |

#### Heat capacity and entropy

With x = hν/kT, a mode adds k·x²eˣ/(eˣ − 1)² to the heat capacity, k[x/(eˣ − 1) − ln(1 − e⁻ˣ)] to the entropy, and hν/2 + kT ln(1 − e⁻ˣ) to the free energy. These are averaged over the mesh, and given per atom. The mean square frequency is 50.93 THz², which corresponds to a Debye temperature of (h/k)·√(5⟨ν²⟩/3) = 442 K.

| T (K) | Free energy (meV) | Energy (meV) | Entropy (k) | Cv (k) | Cv (J/(g K)) |
| --- | --- | --- | --- | --- | --- |
| 0 | 35.40 | 35.40 | 0.0000 | 0.0000 | 0.0000 |
| 30 | 35.03 | 36.10 | 0.4140 | 0.6611 | 0.1041 |
| 40 | 34.57 | 36.77 | 0.6386 | 0.9062 | 0.1427 |
| 50 | 33.92 | 37.65 | 0.8640 | 1.1160 | 0.1757 |
| 75 | 31.48 | 40.51 | 1.3976 | 1.5195 | 0.2392 |
| 100 | 27.94 | 44.12 | 1.8770 | 1.8140 | 0.2856 |
| 125 | 23.43 | 48.28 | 2.3073 | 2.0417 | 0.3215 |
| 150 | 18.03 | 52.88 | 2.6960 | 2.2200 | 0.3495 |
| 200 | 4.91 | 63.02 | 3.3716 | 2.4686 | 0.3887 |
| 250 | −10.87 | 74.02 | 3.9403 | 2.6226 | 0.4129 |
| 300 | −28.92 | 85.54 | 4.4278 | 2.7212 | 0.4285 |
| 350 | −48.94 | 97.42 | 4.8526 | 2.7870 | 0.4388 |
| 400 | −70.67 | 109.53 | 5.2279 | 2.8325 | 0.4460 |
| 450 | −93.93 | 121.81 | 5.5635 | 2.8652 | 0.4511 |
| 500 | −118.57 | 134.21 | 5.8667 | 2.8893 | 0.4549 |
| 600 | −171.47 | 159.26 | 6.3966 | 2.9217 | 0.4600 |
| 700 | −228.59 | 184.53 | 6.8486 | 2.9418 | 0.4632 |
| 800 | −289.33 | 209.94 | 7.2423 | 2.9551 | 0.4653 |
| 900 | −353.28 | 235.45 | 7.5910 | 2.9643 | 0.4667 |
| 1000 | −420.06 | 261.02 | 7.9037 | 2.9710 | 0.4678 |

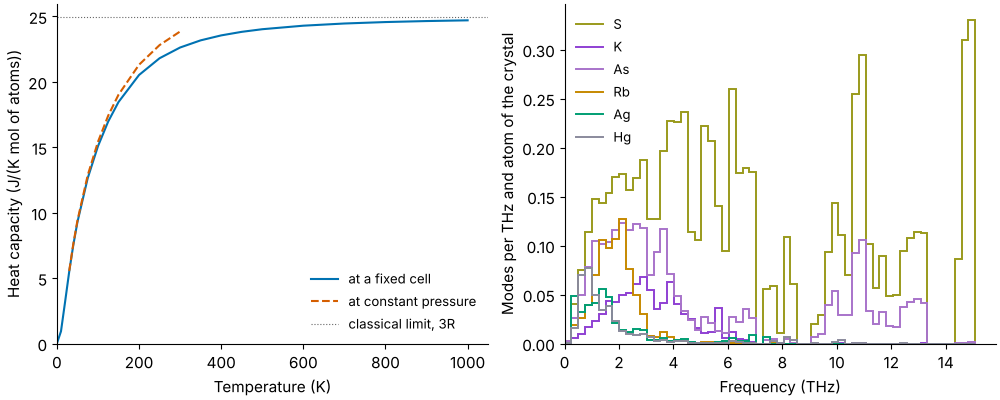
The lattice's heat capacity in S37 (left), and the density of the phonons from which it comes, divided among the elements by their shares of each mode's kinetic energy (right). The curve at constant pressure ends before the strain from warming passes 1.7% in the mean or 3% in one direction.

#### Stiffness

The cell was strained by ±0.6% in each of the six Voigt directions, with shears as engineering strains, and its atoms were relaxed each time. x, y and z are the Cartesian axes in which the conventional cell's unit vectors are a = (1.000, 0.000, 0.000), b = (−0.139, 0.990, 0.000), c = (−0.055, −0.087, 0.995). Stresses are in GPa, and positive in tension.

| Strain | xx | yy | zz | yz | xz | xy | Energy (meV/atom) | Largest shift (Å) |
| --- | --- | --- | --- | --- | --- | --- | --- | --- |
| +xx | 0.177 | 0.081 | 0.060 | −0.005 | 0.010 | 0.010 | 0.089 | 0.025 |
| −xx | −0.190 | −0.085 | −0.064 | 0.005 | −0.010 | −0.011 | 0.093 | 0.022 |
| +yy | 0.077 | 0.103 | 0.082 | 0.001 | −0.003 | 0.000 | 0.054 | 0.103 |
| −yy | −0.086 | −0.114 | −0.085 | 0.003 | 0.002 | 0.008 | 0.057 | 0.045 |
| +zz | 0.060 | 0.081 | 0.118 | −0.003 | 0.004 | 0.007 | 0.059 | 0.026 |
| −zz | −0.064 | −0.084 | −0.123 | 0.004 | −0.005 | −0.007 | 0.060 | 0.025 |
| +yz | −0.006 | −0.003 | −0.005 | 0.051 | −0.002 | 0.008 | 0.026 | 0.031 |
| −yz | 0.004 | 0.002 | 0.002 | −0.051 | 0.002 | −0.006 | 0.026 | 0.032 |
| +xz | 0.010 | −0.001 | 0.004 | −0.002 | 0.031 | −0.002 | 0.016 | 0.020 |
| −xz | −0.010 | 0.002 | −0.005 | 0.002 | −0.031 | 0.002 | 0.015 | 0.019 |
| +xy | 0.009 | −0.007 | 0.006 | 0.007 | −0.002 | 0.045 | 0.023 | 0.018 |
| −xy | −0.012 | 0.004 | −0.007 | −0.007 | 0.002 | −0.042 | 0.021 | 0.035 |

Each column of the stiffness is the difference between two such stresses over 0.012. So C₁₁ = (0.177 − (−0.190))/0.012 = 30.6 GPa. Making the matrix symmetric and giving it the relaxed structure's symmetry changes no entry by more than 0.2 GPa.

| C (GPa) | xx | yy | zz | yz | xz | xy |
| --- | --- | --- | --- | --- | --- | --- |
| xx | 30.6 | 13.7 | 10.4 | −0.8 | 1.7 | 1.8 |
| yy | 13.7 | 18.1 | 13.8 | −0.3 | −0.3 | −0.8 |
| zz | 10.4 | 13.8 | 20.1 | −0.6 | 0.7 | 1.1 |
| yz | −0.8 | −0.3 | −0.6 | 8.5 | −0.4 | 1.1 |
| xz | 1.7 | −0.3 | 0.7 | −0.4 | 5.2 | −0.4 |
| xy | 1.8 | −0.8 | 1.1 | 1.1 | −0.4 | 7.2 |

Its least eigenvalue is 3.2 GPa, so it resists every strain. Its inverse is the compliance S, and one over the sum of S's upper left nine entries is the static bulk modulus under even pressure, 15.5 GPa.

#### Grüneisen parameters

The force constants were calculated again in each of the twelve strained cells. A mode with eigenvector e and angular frequency ω then has γᵢ = −⟨e|∂D/∂εᵢ|e⟩/(2ω²) = −∂ln ω/∂εᵢ, where D is the dynamical matrix, and its volume parameter is the mean of γ along x, y and z. The optical modes at Γ are these. Modes within 0.005 THz share their mean. No separate long-range electric term is added to the phonons, so the splitting of longitudinal from transverse optical modes is missing at Γ and rough near it.

| Mode | THz | Mostly | γ xx | γ yy | γ zz | γ volume |
| --- | --- | --- | --- | --- | --- | --- |
| 4 | 0.47 | Ag 63% | 16.72 | 41.59 | −12.01 | 15.43 |
| 5 | 0.50 | S 28% | 2.88 | 2.94 | −1.25 | 1.52 |
| 6 | 0.59 | Hg 39% | 4.60 | 5.47 | −1.26 | 2.94 |
| 7 | 0.67 | S 29% | 2.48 | 0.92 | 4.74 | 2.71 |
| 8 | 0.72 | S 36% | 2.04 | 6.17 | 2.67 | 3.62 |
| 9 | 0.80 | S 28% | 2.02 | 1.47 | 1.71 | 1.73 |
| 10 | 0.83 | S 29% | 2.17 | 0.26 | 1.07 | 1.17 |
| 11 | 0.88 | S 27% | 1.69 | 2.87 | 2.35 | 2.30 |
| 12 | 0.93 | S 35% | 3.06 | 0.46 | −0.44 | 1.02 |
| 13 | 0.96 | S 30% | 1.10 | 1.68 | 1.70 | 1.49 |
| 14 | 0.99 | S 35% | 1.16 | 1.97 | 2.14 | 1.76 |
| 15 | 1.03 | S 37% | 3.78 | 1.35 | 0.51 | 1.88 |
| 16 | 1.09 | S 36% | 1.49 | 1.64 | 1.69 | 1.61 |
| 17 | 1.12 | S 30% | 0.73 | 1.64 | 1.74 | 1.37 |
| 18 | 1.17 | S 38% | 1.03 | 1.47 | 2.77 | 1.76 |
| 19 | 1.20 | S 33% | 1.82 | 1.06 | 2.71 | 1.86 |
| 20 | 1.26 | S 32% | 1.54 | 1.16 | 2.09 | 1.60 |
| 21 | 1.28 | S 37% | 1.14 | 1.61 | 2.93 | 1.89 |
| 22 | 1.29 | S 29% | 2.31 | −1.45 | 4.20 | 1.69 |
| 23 | 1.38 | S 32% | 0.48 | 0.88 | 2.96 | 1.44 |
| 24 | 1.40 | Rb 30% | 1.84 | 0.10 | 3.11 | 1.69 |
| 25 | 1.43 | S 44% | 0.97 | 0.85 | 1.88 | 1.23 |
| 26 | 1.50 | Rb 31% | 1.42 | 1.37 | 1.97 | 1.59 |
| 27 | 1.51 | Ag 29% | 1.40 | 1.24 | 1.81 | 1.48 |
| 28 | 1.57 | S 33% | 1.53 | 1.40 | 1.75 | 1.56 |
| 29 | 1.58 | Ag 30% | 1.56 | −0.62 | 2.46 | 1.13 |
| 30 | 1.63 | S 36% | 2.11 | −0.25 | 4.12 | 1.99 |
| 31 | 1.66 | S 33% | 2.30 | 1.37 | 1.76 | 1.81 |
| 32 | 1.70 | Rb 26% | 0.89 | 0.93 | 2.46 | 1.43 |
| 33 | 1.73 | S 32% | 1.29 | 1.26 | 1.77 | 1.44 |
| 34 | 1.75 | Rb 30% | 1.79 | 0.79 | 1.41 | 1.33 |
| 35 | 1.79 | S 44% | 2.22 | 0.89 | 1.18 | 1.43 |
| 36 | 1.84 | S 41% | 2.05 | 1.41 | 1.05 | 1.50 |
| 37 | 1.89 | S 28% | 2.77 | 1.95 | 2.10 | 2.27 |
| 38 | 1.91 | S 40% | 1.94 | 1.20 | 2.02 | 1.72 |
| 39 | 1.94 | S 30% | 1.25 | 1.75 | 1.52 | 1.51 |
| 40 | 1.99 | S 33% | 2.10 | 1.00 | 2.53 | 1.88 |
| 41 | 2.01 | S 43% | 1.97 | 0.34 | 2.64 | 1.65 |
| 42 | 2.03 | S 42% | 2.47 | 1.62 | 1.60 | 1.90 |
| 43 | 2.05 | S 32% | 1.66 | 1.33 | 1.67 | 1.55 |
| 44 | 2.13 | S 32% | 1.98 | 1.38 | 1.53 | 1.63 |
| 45 | 2.18 | S 42% | 1.93 | 1.59 | 1.47 | 1.67 |
| 46 | 2.19 | S 41% | 2.15 | 2.24 | 1.89 | 2.09 |
| 47 | 2.22 | S 30% | 2.09 | 1.87 | 1.07 | 1.68 |
| 48 | 2.25 | S 38% | 1.40 | 1.70 | 1.54 | 1.55 |
| 49 | 2.29 | Rb 32% | 1.76 | 1.40 | 1.76 | 1.64 |
| 50 | 2.31 | S 37% | 1.69 | 1.52 | 1.41 | 1.54 |
| 51 | 2.36 | S 39% | 1.62 | 1.51 | 1.85 | 1.66 |
| 52 | 2.42 | S 32% | 1.30 | 1.40 | 0.76 | 1.16 |
| 53 | 2.43 | S 39% | 1.14 | 1.21 | 1.06 | 1.14 |
| 54 | 2.50 | S 38% | 1.10 | 1.54 | 0.85 | 1.16 |
| 55 | 2.52 | S 45% | 1.82 | 1.04 | 1.95 | 1.60 |
| 56 | 2.57 | S 43% | 1.83 | 1.05 | 0.69 | 1.19 |
| 57 | 2.65 | S 48% | 1.55 | 1.05 | 0.97 | 1.19 |
| 58 | 2.68 | S 35% | 1.24 | 1.14 | 1.17 | 1.19 |
| 59 | 2.71 | S 36% | 1.15 | 1.64 | 1.46 | 1.42 |
| 60 | 2.74 | S 48% | 2.07 | 1.22 | 1.47 | 1.59 |
| 61 | 2.78 | S 37% | 1.56 | 1.86 | 1.36 | 1.59 |
| 62 | 2.81 | S 42% | 1.08 | 1.24 | 0.81 | 1.05 |
| 63 | 2.82 | S 42% | 1.77 | 1.45 | 1.01 | 1.41 |
| 64 | 2.86 | S 44% | 1.54 | 1.03 | 0.74 | 1.10 |
| 65 | 2.90 | S 32% | 1.61 | 1.30 | 1.36 | 1.42 |
| 66 | 2.91 | S 38% | 0.91 | 1.17 | 1.32 | 1.13 |
| 67 | 2.98 | S 50% | 2.18 | 0.96 | 1.08 | 1.41 |
| 68 | 3.03 | S 44% | 1.26 | 0.56 | 1.30 | 1.04 |
| 69 | 3.08 | S 54% | 1.21 | 0.84 | 0.68 | 0.91 |
| 70 | 3.23 | S 56% | 1.66 | 1.29 | 0.99 | 1.31 |
| 71 | 3.25 | S 47% | 1.60 | 0.43 | 1.23 | 1.09 |
| 72 | 3.29 | S 47% | 0.90 | 1.04 | 0.48 | 0.81 |
| 73 | 3.35 | S 46% | 0.97 | 0.90 | 0.58 | 0.82 |
| 74 | 3.41 | S 57% | 1.27 | 0.78 | 0.57 | 0.88 |
| 75 | 3.49 | S 52% | 1.20 | 1.21 | 0.73 | 1.05 |
| 76 | 3.52 | S 51% | 1.35 | 1.09 | 0.72 | 1.05 |
| 77 | 3.60 | S 49% | 0.97 | 0.76 | 0.48 | 0.74 |
| 78 | 3.61 | S 56% | 1.68 | 1.34 | 1.25 | 1.42 |
| 79 | 3.62 | As 44% | 0.61 | 0.70 | 0.49 | 0.60 |
| 80 | 3.68 | S 67% | 1.37 | 0.75 | 0.67 | 0.93 |
| 81 | 3.73 | S 53% | 1.56 | 0.05 | 0.07 | 0.56 |
| 82 | 3.78 | S 63% | 1.35 | 1.14 | 0.53 | 1.01 |
| 83 | 3.79 | S 49% | 1.21 | 0.72 | 0.27 | 0.73 |
| 84 | 3.86 | S 58% | 1.52 | 0.89 | 0.49 | 0.97 |
| 85 | 3.93 | S 52% | 1.13 | 1.04 | 0.93 | 1.03 |
| 86 | 3.96 | S 63% | 1.25 | 0.95 | 0.98 | 1.06 |
| 87 | 3.97 | S 70% | 1.01 | 0.57 | 0.86 | 0.81 |
| 88 | 4.02 | S 55% | 1.34 | 1.15 | 0.95 | 1.14 |
| 89 | 4.07 | S 72% | 1.30 | 0.77 | 1.02 | 1.03 |
| 90 | 4.09 | S 71% | 1.65 | 0.79 | 0.77 | 1.07 |
| 91 | 4.22 | S 64% | 0.91 | 1.00 | 0.73 | 0.88 |
| 92 | 4.24 | S 73% | 1.13 | 0.77 | 0.78 | 0.89 |
| 93 | 4.30 | S 75% | 1.08 | 1.23 | 0.92 | 1.07 |
| 94 | 4.34 | S 75% | 1.02 | 1.37 | 0.60 | 1.00 |
| 95 | 4.36 | S 77% | 1.04 | 0.76 | 0.37 | 0.72 |
| 96 | 4.43 | S 82% | 1.07 | 0.64 | 0.18 | 0.63 |
| 97 | 4.59 | S 66% | 0.74 | 1.05 | 0.98 | 0.93 |
| 98 | 4.68 | S 70% | 1.06 | 2.33 | 0.82 | 1.41 |
| 99 | 4.75 | S 69% | 0.89 | 1.01 | 0.95 | 0.95 |
| 100 | 4.89 | S 73% | 1.00 | 1.10 | 1.05 | 1.05 |
| 101 | 5.02 | S 90% | 1.00 | 0.18 | 0.16 | 0.44 |
| 102 | 5.13 | S 77% | 0.67 | 0.75 | 0.47 | 0.63 |
| 103 | 5.15 | S 89% | 1.02 | 0.65 | 0.52 | 0.73 |
| 104 | 5.17 | S 79% | 0.67 | 0.69 | 0.39 | 0.58 |
| 105 | 5.27 | S 75% | 0.64 | 0.74 | 0.62 | 0.66 |
| 106 | 5.39 | S 91% | 0.90 | 0.39 | 0.42 | 0.57 |
| 107 | 5.42 | S 93% | 0.67 | 0.45 | 0.72 | 0.61 |
| 108 | 5.48 | S 83% | 0.45 | 1.50 | 0.74 | 0.90 |
| 109 | 5.52 | S 79% | 0.25 | 1.12 | 0.74 | 0.70 |
| 110 | 5.65 | S 72% | 1.04 | 1.41 | 0.89 | 1.11 |
| 111 | 5.68 | S 68% | 1.27 | 1.31 | 1.03 | 1.20 |
| 112 | 5.97 | S 84% | 0.41 | −0.26 | 0.71 | 0.29 |
| 113 | 6.08 | S 86% | 0.88 | 0.87 | 0.33 | 0.69 |
| 114 | 6.11 | S 85% | 0.74 | 0.17 | 0.50 | 0.47 |
| 115 | 6.15 | S 88% | 1.07 | 0.56 | 0.37 | 0.67 |
| 116 | 6.19 | S 83% | 0.89 | 0.55 | 0.42 | 0.62 |
| 117 | 6.23 | S 84% | 0.82 | 0.51 | 0.65 | 0.66 |
| 118 | 6.30 | S 78% | 0.70 | 0.82 | 0.59 | 0.70 |
| 119 | 6.38 | S 88% | 0.74 | 0.48 | 0.37 | 0.53 |
| 120 | 6.49 | S 85% | 0.76 | 0.81 | 0.22 | 0.59 |
| 121 | 6.55 | S 82% | 0.51 | 0.37 | 0.13 | 0.34 |
| 122 | 6.60 | S 90% | 0.77 | 0.14 | 0.41 | 0.44 |
| 123 | 6.75 | S 76% | 0.36 | 0.32 | 0.14 | 0.28 |
| 124 | 6.80 | S 78% | 0.37 | 0.43 | 0.06 | 0.29 |
| 125 | 6.86 | S 83% | 0.38 | −0.64 | 0.02 | −0.08 |
| 126 | 6.90 | S 84% | 0.32 | −0.06 | 0.33 | 0.19 |
| 127 | 6.93 | S 81% | 0.27 | −0.64 | 0.14 | −0.08 |
| 128 | 7.36 | S 83% | 0.40 | 0.96 | 0.34 | 0.57 |
| 129 | 7.63 | S 87% | 0.70 | 0.23 | 0.28 | 0.40 |
| 130 | 8.14 | S 86% | 1.11 | 0.32 | 0.22 | 0.55 |
| 131 | 8.24 | S 93% | 0.54 | 0.19 | 0.41 | 0.38 |
| 132 | 8.46 | S 93% | 0.93 | 0.14 | 0.70 | 0.59 |
| 133 | 9.12 | S 75% | 1.36 | 0.22 | 0.03 | 0.54 |
| 134 | 9.58 | S 70% | 0.11 | 0.08 | 0.48 | 0.22 |
| 135 | 9.71 | S 70% | 0.31 | 0.09 | −0.08 | 0.11 |
| 136 | 9.82 | S 71% | 0.50 | −0.22 | 0.25 | 0.18 |
| 137 | 9.84 | S 72% | 0.51 | −0.40 | 0.33 | 0.15 |
| 138 | 10.04 | S 70% | 0.46 | −0.11 | 0.03 | 0.13 |
| 139 | 10.14 | S 88% | 0.29 | 0.44 | 0.38 | 0.37 |
| 140 | 10.23 | S 69% | 0.01 | 0.24 | 0.23 | 0.16 |
| 141 | 10.30 | S 70% | 0.46 | 0.11 | −0.05 | 0.17 |
| 142 | 10.47 | S 68% | 0.37 | 0.09 | −0.03 | 0.14 |
| 143 | 10.58 | S 69% | 0.52 | 0.09 | −0.05 | 0.19 |
| 144 | 10.63 | S 74% | 0.44 | 0.14 | 0.13 | 0.24 |
| 145 | 10.71 | S 75% | 0.40 | 0.04 | 0.00 | 0.15 |
| 146 | 10.78 | S 74% | 0.31 | 0.14 | 0.01 | 0.15 |
| 147 | 10.79 | S 77% | 0.31 | 0.25 | −0.06 | 0.16 |
| 148 | 10.81 | S 75% | 0.32 | 0.20 | −0.06 | 0.15 |
| 149 | 10.85 | S 72% | 0.24 | 0.12 | 0.08 | 0.15 |
| 150 | 10.88 | S 70% | 0.25 | −0.03 | 0.14 | 0.12 |
| 151 | 10.91 | S 73% | 0.24 | 0.08 | 0.12 | 0.15 |
| 152 | 10.95 | S 74% | 0.29 | 0.18 | 0.04 | 0.17 |
| 153 | 11.01 | S 73% | 0.36 | 0.09 | 0.00 | 0.15 |
| 154 | 11.10 | S 78% | 0.57 | 0.17 | −0.02 | 0.24 |
| 155 | 11.26 | S 77% | 0.34 | 0.08 | 0.12 | 0.18 |
| 156 | 11.33 | S 73% | 0.19 | −0.02 | 0.12 | 0.09 |
| 157 | 11.62 | S 75% | 0.32 | 0.11 | 0.13 | 0.19 |
| 158 | 11.74 | S 73% | 0.35 | 0.08 | 0.22 | 0.22 |
| 159 | 12.04 | S 74% | 0.02 | 0.11 | 0.06 | 0.06 |
| 160 | 12.16 | S 74% | −0.10 | 0.22 | 0.23 | 0.12 |
| 161 | 12.46 | S 71% | 0.08 | 0.06 | 0.07 | 0.07 |
| 162 | 12.48 | S 72% | 0.02 | 0.09 | 0.05 | 0.05 |
| 163 | 12.71 | S 71% | −0.13 | 0.00 | 0.17 | 0.01 |
| 164 | 12.75 | S 72% | −0.05 | 0.10 | 0.18 | 0.08 |
| 165 | 12.86 | S 73% | −0.06 | −0.01 | 0.02 | −0.02 |
| 166 | 13.00 | S 71% | −0.03 | −0.09 | 0.18 | 0.02 |
| 167 | 13.09 | S 71% | −0.05 | 0.15 | 0.24 | 0.11 |
| 168 | 13.17 | S 73% | 0.13 | 0.49 | 0.31 | 0.31 |
| 169 | 13.26 | S 74% | −0.06 | 0.33 | 0.40 | 0.22 |
| 170 | 14.50 | S 100% | 0.16 | 0.05 | 0.14 | 0.12 |
| 171 | 14.59 | S 100% | 0.17 | 0.10 | 0.02 | 0.10 |
| 172 | 14.62 | S 100% | 0.10 | 0.08 | −0.02 | 0.05 |
| 173 | 14.63 | S 100% | 0.18 | 0.12 | 0.13 | 0.15 |
| 174 | 14.64 | S 100% | 0.18 | 0.12 | 0.13 | 0.15 |
| 175 | 14.78 | S 99% | 0.25 | −0.03 | 0.26 | 0.16 |
| 176 | 14.85 | S 100% | 0.21 | 0.14 | 0.07 | 0.14 |
| 177 | 14.89 | S 99% | 0.20 | −0.01 | 0.15 | 0.11 |
| 178 | 14.91 | S 99% | 0.20 | 0.12 | 0.22 | 0.18 |
| 179 | 14.99 | S 100% | 0.08 | 0.00 | 0.23 | 0.10 |
| 180 | 15.08 | S 100% | 0.08 | 0.22 | 0.12 | 0.14 |

Over the whole mesh, with the branches numbered by frequency at each wave vector:

| Branch | Range (THz) | Mean γ | Its standard deviation | Heat capacity at 300 K (k) | Mostly |
| --- | --- | --- | --- | --- | --- |
| 1 | 0.07 to 0.46 | 8.29 | 4.83 | 0.993 | S 33% |
| 2 | 0.16 to 0.51 | 11.42 | 5.42 | 1.000 | Ag 44% |
| 3 | 0.27 to 0.64 | 5.50 | 4.75 | 0.999 | Hg 26% |
| 4 | 0.45 to 0.72 | 3.19 | 3.05 | 0.999 | Hg 29% |
| 5 | 0.50 to 0.77 | 2.34 | 1.56 | 0.999 | S 29% |
| 6 | 0.54 to 0.81 | 1.95 | 0.69 | 0.999 | S 30% |
| 7 | 0.62 to 0.88 | 1.71 | 0.65 | 0.999 | S 30% |
| 8 | 0.68 to 0.90 | 1.63 | 0.55 | 0.999 | S 30% |
| 9 | 0.72 to 0.97 | 1.62 | 0.44 | 0.998 | S 32% |
| 10 | 0.76 to 1.01 | 1.62 | 0.35 | 0.998 | S 31% |
| 11 | 0.80 to 1.04 | 1.74 | 0.31 | 0.998 | S 33% |
| 12 | 0.86 to 1.08 | 1.57 | 0.28 | 0.998 | S 34% |
| 13 | 0.92 to 1.12 | 1.77 | 0.31 | 0.998 | S 33% |
| 14 | 0.96 to 1.15 | 1.64 | 0.31 | 0.998 | S 33% |
| 15 | 1.00 to 1.20 | 1.74 | 0.31 | 0.997 | S 34% |
| 16 | 1.04 to 1.22 | 1.79 | 0.29 | 0.997 | S 34% |
| 17 | 1.08 to 1.25 | 1.76 | 0.23 | 0.997 | S 33% |
| 18 | 1.14 to 1.30 | 1.86 | 0.30 | 0.997 | S 33% |
| 19 | 1.18 to 1.31 | 1.79 | 0.30 | 0.997 | S 33% |
| 20 | 1.22 to 1.34 | 1.81 | 0.24 | 0.996 | S 32% |
| 21 | 1.26 to 1.37 | 1.87 | 0.27 | 0.996 | S 30% |
| 22 | 1.30 to 1.40 | 1.94 | 0.26 | 0.996 | S 30% |
| 23 | 1.35 to 1.44 | 1.85 | 0.30 | 0.996 | S 31% |
| 24 | 1.40 to 1.47 | 1.88 | 0.24 | 0.996 | S 31% |
| 25 | 1.43 to 1.50 | 1.75 | 0.24 | 0.995 | S 31% |
| 26 | 1.47 to 1.54 | 1.67 | 0.26 | 0.995 | S 31% |
| 27 | 1.51 to 1.59 | 1.57 | 0.22 | 0.995 | S 30% |
| 28 | 1.54 to 1.61 | 1.56 | 0.22 | 0.995 | S 31% |
| 29 | 1.58 to 1.65 | 1.66 | 0.26 | 0.994 | S 31% |
| 30 | 1.61 to 1.68 | 1.74 | 0.22 | 0.994 | S 30% |
| 31 | 1.65 to 1.72 | 1.72 | 0.15 | 0.994 | S 33% |
| 32 | 1.67 to 1.76 | 1.70 | 0.15 | 0.994 | S 33% |
| 33 | 1.70 to 1.80 | 1.67 | 0.20 | 0.994 | S 34% |
| 34 | 1.74 to 1.86 | 1.64 | 0.17 | 0.993 | S 35% |
| 35 | 1.78 to 1.88 | 1.60 | 0.16 | 0.993 | S 35% |
| 36 | 1.81 to 1.91 | 1.61 | 0.14 | 0.993 | S 36% |
| 37 | 1.85 to 1.94 | 1.66 | 0.17 | 0.992 | S 35% |
| 38 | 1.89 to 1.97 | 1.67 | 0.18 | 0.992 | S 36% |
| 39 | 1.92 to 2.00 | 1.73 | 0.20 | 0.992 | S 36% |
| 40 | 1.95 to 2.04 | 1.77 | 0.14 | 0.992 | S 35% |
| 41 | 1.99 to 2.08 | 1.78 | 0.17 | 0.991 | S 35% |
| 42 | 2.02 to 2.10 | 1.78 | 0.17 | 0.991 | S 36% |
| 43 | 2.07 to 2.13 | 1.84 | 0.18 | 0.991 | S 37% |
| 44 | 2.09 to 2.15 | 1.84 | 0.18 | 0.990 | S 34% |
| 45 | 2.13 to 2.19 | 1.84 | 0.14 | 0.990 | S 35% |
| 46 | 2.16 to 2.22 | 1.79 | 0.13 | 0.990 | S 33% |
| 47 | 2.20 to 2.24 | 1.73 | 0.13 | 0.990 | S 33% |
| 48 | 2.23 to 2.29 | 1.72 | 0.12 | 0.989 | S 35% |
| 49 | 2.26 to 2.31 | 1.69 | 0.15 | 0.989 | S 34% |
| 50 | 2.30 to 2.38 | 1.64 | 0.17 | 0.988 | S 36% |
| 51 | 2.33 to 2.40 | 1.55 | 0.14 | 0.988 | S 38% |
| 52 | 2.38 to 2.45 | 1.44 | 0.17 | 0.988 | S 38% |
| 53 | 2.42 to 2.49 | 1.42 | 0.21 | 0.987 | S 37% |
| 54 | 2.47 to 2.53 | 1.36 | 0.17 | 0.987 | S 42% |
| 55 | 2.51 to 2.58 | 1.39 | 0.17 | 0.986 | S 41% |
| 56 | 2.55 to 2.62 | 1.25 | 0.17 | 0.986 | S 39% |
| 57 | 2.57 to 2.65 | 1.31 | 0.19 | 0.986 | S 39% |
| 58 | 2.63 to 2.70 | 1.38 | 0.16 | 0.985 | S 39% |
| 59 | 2.66 to 2.73 | 1.35 | 0.15 | 0.985 | S 38% |
| 60 | 2.69 to 2.76 | 1.27 | 0.16 | 0.984 | S 41% |
| 61 | 2.73 to 2.79 | 1.30 | 0.14 | 0.984 | S 44% |
| 62 | 2.76 to 2.83 | 1.27 | 0.17 | 0.983 | S 45% |
| 63 | 2.82 to 2.87 | 1.37 | 0.17 | 0.983 | S 45% |
| 64 | 2.85 to 2.90 | 1.40 | 0.15 | 0.983 | S 46% |
| 65 | 2.89 to 2.93 | 1.37 | 0.12 | 0.982 | S 44% |
| 66 | 2.91 to 2.99 | 1.27 | 0.12 | 0.982 | S 40% |
| 67 | 2.96 to 3.04 | 1.23 | 0.12 | 0.981 | S 44% |
| 68 | 3.02 to 3.09 | 1.25 | 0.11 | 0.980 | S 44% |
| 69 | 3.06 to 3.17 | 1.12 | 0.13 | 0.979 | S 50% |
| 70 | 3.15 to 3.23 | 0.97 | 0.11 | 0.978 | S 47% |
| 71 | 3.21 to 3.28 | 1.03 | 0.12 | 0.978 | S 48% |
| 72 | 3.28 to 3.35 | 0.82 | 0.14 | 0.977 | S 45% |
| 73 | 3.35 to 3.42 | 0.81 | 0.09 | 0.976 | S 45% |
| 74 | 3.40 to 3.46 | 0.90 | 0.08 | 0.975 | S 47% |
| 75 | 3.46 to 3.52 | 0.97 | 0.07 | 0.974 | S 52% |
| 76 | 3.52 to 3.57 | 1.01 | 0.10 | 0.974 | S 52% |
| 77 | 3.56 to 3.61 | 1.04 | 0.12 | 0.973 | S 54% |
| 78 | 3.60 to 3.65 | 0.93 | 0.13 | 0.973 | S 51% |
| 79 | 3.62 to 3.69 | 0.77 | 0.12 | 0.972 | S 46% |
| 80 | 3.67 to 3.72 | 0.84 | 0.11 | 0.971 | S 54% |
| 81 | 3.73 to 3.83 | 0.77 | 0.13 | 0.970 | S 57% |
| 82 | 3.75 to 3.88 | 0.86 | 0.13 | 0.969 | S 64% |
| 83 | 3.78 to 3.91 | 0.93 | 0.12 | 0.969 | S 65% |
| 84 | 3.82 to 3.93 | 1.03 | 0.14 | 0.968 | S 60% |
| 85 | 3.87 to 3.96 | 1.07 | 0.07 | 0.968 | S 57% |
| 86 | 3.95 to 4.03 | 0.93 | 0.06 | 0.967 | S 56% |
| 87 | 3.98 to 4.08 | 1.01 | 0.05 | 0.966 | S 70% |
| 88 | 4.01 to 4.16 | 0.97 | 0.10 | 0.965 | S 65% |
| 89 | 4.06 to 4.20 | 0.94 | 0.12 | 0.964 | S 68% |
| 90 | 4.10 to 4.26 | 0.98 | 0.08 | 0.963 | S 75% |
| 91 | 4.19 to 4.30 | 0.87 | 0.10 | 0.962 | S 73% |
| 92 | 4.23 to 4.34 | 0.93 | 0.07 | 0.962 | S 72% |
| 93 | 4.28 to 4.37 | 0.99 | 0.07 | 0.961 | S 74% |
| 94 | 4.33 to 4.45 | 0.98 | 0.09 | 0.960 | S 77% |
| 95 | 4.36 to 4.47 | 0.93 | 0.07 | 0.959 | S 80% |
| 96 | 4.41 to 4.56 | 0.82 | 0.18 | 0.958 | S 77% |
| 97 | 4.59 to 4.66 | 1.00 | 0.05 | 0.956 | S 63% |
| 98 | 4.67 to 4.71 | 1.17 | 0.07 | 0.954 | S 71% |
| 99 | 4.73 to 4.86 | 1.09 | 0.05 | 0.952 | S 74% |
| 100 | 4.87 to 4.96 | 1.01 | 0.03 | 0.950 | S 73% |
| 101 | 5.00 to 5.06 | 0.65 | 0.21 | 0.948 | S 87% |
| 102 | 5.05 to 5.13 | 0.68 | 0.10 | 0.947 | S 86% |
| 103 | 5.11 to 5.16 | 0.50 | 0.11 | 0.946 | S 81% |
| 104 | 5.13 to 5.20 | 0.63 | 0.08 | 0.945 | S 82% |
| 105 | 5.26 to 5.31 | 0.55 | 0.13 | 0.943 | S 82% |
| 106 | 5.33 to 5.39 | 0.57 | 0.03 | 0.941 | S 87% |
| 107 | 5.36 to 5.42 | 0.59 | 0.01 | 0.940 | S 89% |
| 108 | 5.41 to 5.49 | 0.82 | 0.04 | 0.939 | S 84% |
| 109 | 5.51 to 5.59 | 0.91 | 0.07 | 0.937 | S 77% |
| 110 | 5.59 to 5.67 | 1.11 | 0.09 | 0.935 | S 71% |
| 111 | 5.67 to 5.71 | 1.03 | 0.12 | 0.934 | S 71% |
| 112 | 5.92 to 6.00 | 0.52 | 0.18 | 0.927 | S 83% |
| 113 | 5.97 to 6.09 | 0.57 | 0.11 | 0.926 | S 85% |
| 114 | 6.02 to 6.13 | 0.44 | 0.07 | 0.925 | S 84% |
| 115 | 6.05 to 6.16 | 0.50 | 0.12 | 0.924 | S 84% |
| 116 | 6.10 to 6.19 | 0.58 | 0.03 | 0.923 | S 84% |
| 117 | 6.21 to 6.27 | 0.74 | 0.03 | 0.921 | S 84% |
| 118 | 6.25 to 6.36 | 0.52 | 0.12 | 0.920 | S 84% |
| 119 | 6.31 to 6.39 | 0.53 | 0.02 | 0.918 | S 84% |
| 120 | 6.46 to 6.52 | 0.51 | 0.04 | 0.915 | S 86% |
| 121 | 6.51 to 6.57 | 0.33 | 0.03 | 0.914 | S 84% |
| 122 | 6.53 to 6.60 | 0.38 | 0.04 | 0.913 | S 87% |
| 123 | 6.71 to 6.77 | 0.27 | 0.03 | 0.909 | S 77% |
| 124 | 6.74 to 6.81 | 0.25 | 0.04 | 0.908 | S 77% |
| 125 | 6.81 to 6.88 | −0.22 | 0.10 | 0.906 | S 82% |
| 126 | 6.88 to 6.89 | 0.24 | 0.06 | 0.905 | S 87% |
| 127 | 6.93 to 6.95 | 0.02 | 0.03 | 0.903 | S 80% |
| 128 | 7.35 to 7.36 | 0.56 | 0.01 | 0.892 | S 83% |
| 129 | 7.62 to 7.65 | 0.38 | 0.02 | 0.885 | S 89% |
| 130 | 8.03 to 8.16 | 0.59 | 0.04 | 0.871 | S 87% |
| 131 | 8.22 to 8.27 | 0.39 | 0.01 | 0.867 | S 93% |
| 132 | 8.39 to 8.47 | 0.59 | 0.01 | 0.861 | S 92% |
| 133 | 9.13 to 9.48 | 0.45 | 0.05 | 0.833 | S 74% |
| 134 | 9.57 to 9.59 | 0.23 | 0.01 | 0.825 | S 70% |
| 135 | 9.69 to 9.74 | 0.11 | 0.00 | 0.821 | S 70% |
| 136 | 9.82 to 9.93 | 0.13 | 0.02 | 0.815 | S 72% |
| 137 | 9.84 to 10.02 | 0.25 | 0.05 | 0.813 | S 74% |
| 138 | 10.03 to 10.05 | 0.13 | 0.00 | 0.810 | S 70% |
| 139 | 10.13 to 10.15 | 0.33 | 0.02 | 0.807 | S 84% |
| 140 | 10.23 to 10.31 | 0.19 | 0.01 | 0.802 | S 71% |
| 141 | 10.30 to 10.37 | 0.19 | 0.01 | 0.800 | S 71% |
| 142 | 10.47 to 10.58 | 0.16 | 0.02 | 0.793 | S 70% |
| 143 | 10.58 to 10.62 | 0.21 | 0.02 | 0.791 | S 72% |
| 144 | 10.61 to 10.69 | 0.18 | 0.04 | 0.790 | S 73% |
| 145 | 10.69 to 10.72 | 0.13 | 0.01 | 0.788 | S 75% |
| 146 | 10.72 to 10.78 | 0.14 | 0.02 | 0.786 | S 74% |
| 147 | 10.78 to 10.83 | 0.16 | 0.01 | 0.785 | S 74% |
| 148 | 10.82 to 10.87 | 0.16 | 0.01 | 0.783 | S 75% |
| 149 | 10.85 to 10.89 | 0.14 | 0.01 | 0.782 | S 73% |
| 150 | 10.89 to 10.93 | 0.16 | 0.01 | 0.781 | S 73% |
| 151 | 10.90 to 10.95 | 0.16 | 0.01 | 0.780 | S 74% |
| 152 | 10.95 to 11.00 | 0.18 | 0.03 | 0.778 | S 74% |
| 153 | 10.99 to 11.06 | 0.14 | 0.01 | 0.776 | S 71% |
| 154 | 11.09 to 11.11 | 0.21 | 0.02 | 0.774 | S 74% |
| 155 | 11.25 to 11.28 | 0.17 | 0.01 | 0.769 | S 76% |
| 156 | 11.33 to 11.35 | 0.09 | 0.00 | 0.766 | S 74% |
| 157 | 11.56 to 11.63 | 0.19 | 0.00 | 0.757 | S 75% |
| 158 | 11.68 to 11.75 | 0.21 | 0.01 | 0.752 | S 72% |
| 159 | 11.99 to 12.06 | 0.06 | 0.01 | 0.741 | S 73% |
| 160 | 12.14 to 12.21 | 0.13 | 0.01 | 0.736 | S 74% |
| 161 | 12.44 to 12.48 | 0.07 | 0.01 | 0.726 | S 71% |
| 162 | 12.48 to 12.57 | 0.06 | 0.01 | 0.724 | S 72% |
| 163 | 12.68 to 12.71 | 0.00 | 0.01 | 0.717 | S 71% |
| 164 | 12.72 to 12.76 | 0.07 | 0.01 | 0.715 | S 73% |
| 165 | 12.80 to 12.88 | −0.02 | 0.01 | 0.712 | S 73% |
| 166 | 12.91 to 13.03 | 0.00 | 0.01 | 0.707 | S 71% |
| 167 | 12.99 to 13.12 | 0.10 | 0.02 | 0.704 | S 71% |
| 168 | 13.14 to 13.19 | 0.35 | 0.02 | 0.700 | S 73% |
| 169 | 13.18 to 13.30 | 0.22 | 0.01 | 0.698 | S 74% |
| 170 | 14.50 to 14.50 | 0.12 | 0.00 | 0.651 | S 100% |
| 171 | 14.58 to 14.59 | 0.10 | 0.00 | 0.647 | S 100% |
| 172 | 14.62 to 14.62 | 0.08 | 0.04 | 0.646 | S 100% |
| 173 | 14.62 to 14.63 | 0.12 | 0.03 | 0.646 | S 100% |
| 174 | 14.63 to 14.64 | 0.14 | 0.01 | 0.646 | S 100% |
| 175 | 14.77 to 14.78 | 0.16 | 0.00 | 0.640 | S 99% |
| 176 | 14.85 to 14.85 | 0.14 | 0.00 | 0.638 | S 100% |
| 177 | 14.87 to 14.89 | 0.11 | 0.00 | 0.636 | S 99% |
| 178 | 14.91 to 14.92 | 0.19 | 0.00 | 0.635 | S 99% |
| 179 | 14.98 to 14.99 | 0.10 | 0.00 | 0.633 | S 100% |
| 180 | 15.07 to 15.08 | 0.15 | 0.00 | 0.629 | S 100% |

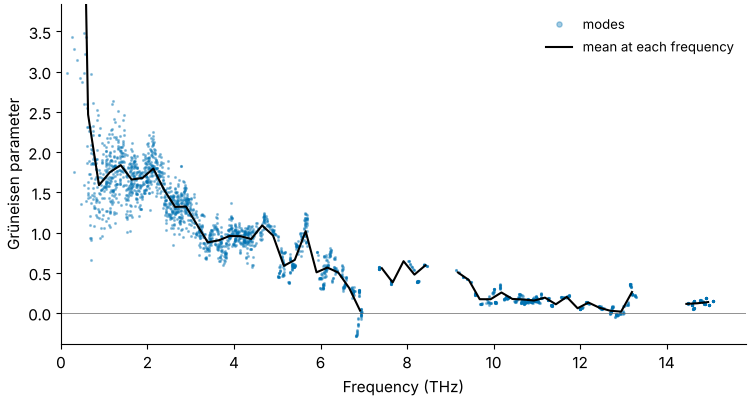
The volume Grüneisen parameters of 2,500 modes of S37 picked at random from the mesh, of which 25 lie outside the plot. A positive one softens as the crystal swells. Modes with a negative one hold 1.6% of the heat capacity at 300 K.

#### Expansion to first order

Warming at a fixed cell builds up a thermal pressure, positive in compression, whose slope with temperature is Σ c·γᵢ/V over the modes, where c is a mode's heat capacity. Letting the cell yield turns that into α = S·Σ c·γ/V. At 300 K, Cv = 2.7212 k per atom and V = 26.310 Å³ per atom, so Cv/V = 1.4280 MPa/K.

| Direction | γ, weighted by heat capacity | Thermal pressure's slope (MPa/K) | α (10⁻⁶/K) |
| --- | --- | --- | --- |
| xx | 1.461 | 2.087 | 55.24 |
| yy | 1.100 | 1.571 | 32.95 |
| zz | 0.791 | 1.129 | 10.47 |
| yz | −0.092 | −0.132 | 6.77 |
| xz | 0.161 | 0.230 | 19.89 |
| xy | −0.486 | −0.694 | −108.09 |

The first three add up to a volume coefficient of 98.7×10⁻⁶/K, and the shears are engineering strains. The tensor's principal values are −14.3, 13.4, 99.6×10⁻⁶/K. Zero-point motion alone swells the static cell by 0.65% in volume. The heat capacity at constant pressure adds T·V·α·C·α, which is 0.1472 k per atom at 300 K.

| T (K) | γ = αBV/Cv | α along a (10⁻⁶/K) | along b | along c | α volume | Volume over the static one (%) | Cp (J/(K mol of atoms)) |
| --- | --- | --- | --- | --- | --- | --- | --- |
| 30 | 2.078 | 28.58 | 39.41 | −10.74 | 46.62 | 0.722 | 5.543 |
| 40 | 1.872 | 34.41 | 40.15 | −5.44 | 57.57 | 0.774 | 7.613 |
| 50 | 1.737 | 38.45 | 41.56 | −2.16 | 65.78 | 0.836 | 9.395 |
| 75 | 1.526 | 44.55 | 44.74 | 2.07 | 78.69 | 1.018 | 12.855 |
| 100 | 1.393 | 48.00 | 46.49 | 4.17 | 85.73 | 1.225 | 15.415 |
| 125 | 1.299 | 50.22 | 47.35 | 5.47 | 89.96 | 1.445 | 17.422 |
| 150 | 1.231 | 51.73 | 47.78 | 6.36 | 92.70 | 1.673 | 19.017 |
| 200 | 1.145 | 53.58 | 48.11 | 7.51 | 95.91 | 2.146 | 21.308 |
| 250 | 1.097 | 54.60 | 48.21 | 8.17 | 97.63 | 2.630 | 22.810 |
| 300 | 1.068 | 55.22 | 48.24 | 8.59 | 98.65 | 3.121 | 23.850 |

Under 30 K the mesh is too coarse for the few modes that count. By 350 K the strain from warming has passed 1.7% in the mean or 3% in one direction, and a theory of first order gives no value.

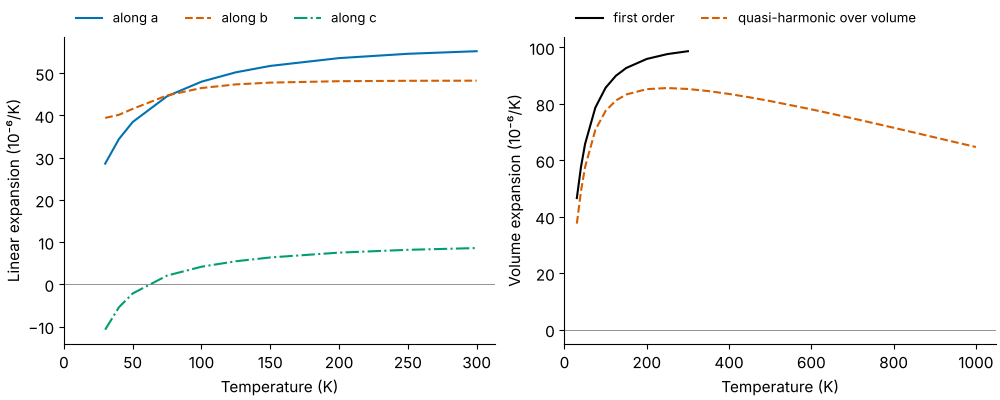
The coefficients of thermal expansion of S37, along the conventional cell's axes to first order (left) and of its volume (right). The first-order curves end before the strain from warming passes 1.7% in the mean or 3% in one direction. The quasi-harmonic curve ends where its least free energy leaves the volumes in the fit, or at 1,000 K.

#### The quasi-harmonic approximation over volume

At each of these volumes the cell's shape and the atoms were relaxed in the static potential, and the phonons were calculated again. Energies are in meV per atom, the static one being measured from the static minimum.

| Change (%) | Volume (Å³/atom) | Static energy | Static pressure (GPa) | Lowest mode (THz) | Mean (THz) | Phonons' free energy at 0 K | 300 K | 600 K | 900 K | In the fit |
| --- | --- | --- | --- | --- | --- | --- | --- | --- | --- | --- |
| −3.5 | 25.390 | 1.72 | 0.628 | 0.08 | 5.805 | 36.01 | −26.39 | −166.53 | −345.90 | no |
| −2.0 | 25.784 | 0.54 | 0.337 | 0.07 | 5.761 | 35.74 | −27.50 | −168.68 | −349.12 | yes |
| −1.0 | 26.047 | 0.13 | 0.162 | 0.07 | 5.733 | 35.56 | −28.28 | −170.22 | −351.41 | yes |
| 0.0 | 26.310 | 0.00 | 0.000 | 0.07 | 5.707 | 35.40 | −28.92 | −171.47 | −353.28 | yes |
| 1.0 | 26.574 | 0.12 | −0.149 | 0.07 | 5.680 | 35.24 | −29.75 | −173.09 | −355.70 | yes |
| 2.0 | 26.837 | 0.10 | −0.307 | 0.07 | 5.659 | 35.10 | −30.43 | −174.43 | −357.70 | yes |
| 3.5 | 27.231 | 1.09 | −0.492 | 0.07 | 5.625 | 34.90 | −31.37 | −176.27 | −360.46 | yes |
| 5.0 | 27.626 | 2.51 | −0.653 | 0.07 | 5.594 | 34.70 | −32.30 | −178.10 | −363.19 | yes |
| 7.0 | 28.152 | 4.96 | −0.832 | 0.06 | 5.555 | 34.46 | −33.63 | −180.73 | −367.12 | yes |
| 9.5 | 28.810 | 8.73 | −0.994 | 0.04 | 5.520 | 34.24 | −34.70 | −182.82 | −370.24 | yes |

Modes that are imaginary or under 0.1 THz are left out of the sums, and take their entropy with them. So the fit uses the longest run of volumes round the static one in which a real lowest mode keeps a third of its frequency, the share that is left out changes by under 0.05%, the cell relaxed, and the results lie on smooth curves.

The static energy is fitted by a third-order Birch–Murnaghan curve, which gives the calculated pressures within 0.06 GPa, and the phonons' free energy by a parabola, which misses it at 300 K by at most 0.146 meV per atom. Their sum F is least at the equilibrium volume. There B = V·∂²F/∂V², α = (∂s/∂V)/B with s the entropy, and Cp = Cv + T·V·B·α².

| T (K) | Volume (Å³/atom) | B (GPa) | α volume (10⁻⁶/K) | The same to first order | Cp (J/(K mol of atoms)) |
| --- | --- | --- | --- | --- | --- |
| 0 | 26.5399 | 15.4 | 0.0 | 0.0 | 0.000 |
| 50 | 26.5777 | 15.3 | 57.6 | 65.8 | 9.427 |
| 75 | 26.6208 | 15.2 | 70.8 | 78.7 | 12.815 |
| 100 | 26.6707 | 15.1 | 77.5 | 85.7 | 15.301 |
| 125 | 26.7237 | 15.1 | 81.2 | 90.0 | 17.236 |
| 150 | 26.7789 | 15.0 | 83.3 | 92.7 | 18.763 |
| 200 | 26.8924 | 14.9 | 85.2 | 95.9 | 20.918 |
| 250 | 27.0074 | 14.9 | 85.6 | 97.6 | 22.282 |
| 300 | 27.1231 | 14.8 | 85.3 | 98.7 | 23.181 |
| 350 | 27.2388 | 14.7 | 84.5 | none | 23.801 |
| 400 | 27.3530 | 14.7 | 83.5 | none | 24.248 |
| 450 | 27.4665 | 14.7 | 82.3 | none | 24.581 |
| 500 | 27.5792 | 14.7 | 81.0 | none | 24.838 |
| 600 | 27.7993 | 14.7 | 78.1 | none | 25.204 |
| 700 | 28.0126 | 14.7 | 74.9 | none | 25.446 |
| 800 | 28.2191 | 14.8 | 71.5 | none | 25.612 |
| 900 | 28.4166 | 15.0 | 68.1 | none | 25.727 |
| 1000 | 28.6057 | 15.2 | 64.7 | none | 25.805 |

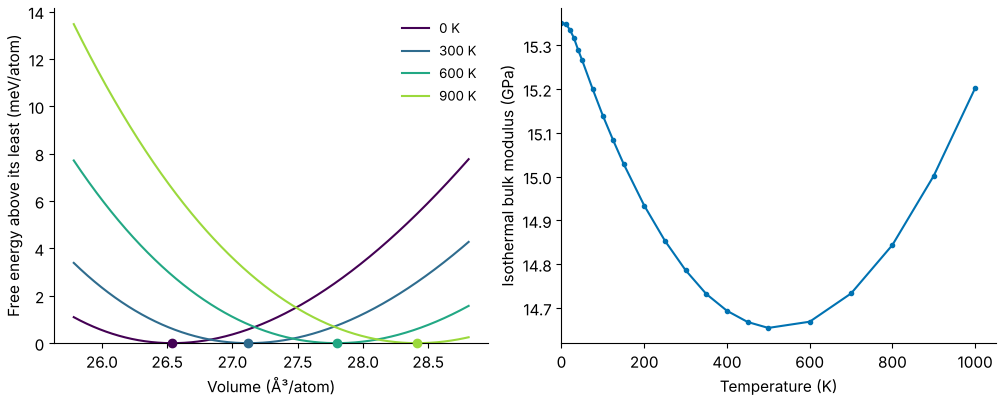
The fitted quasi-harmonic free energy of S37 against volume, each curve measured from its own lowest value, with a dot on each minimum that lies inside the range (left). The bulk modulus is the curvature at the minimum (right).

#### Error bars

A repeat of S37 in a supercell of 720 atoms had atoms that moved by 0.85 Å under one sign of the yy strain and 0.07 Å under the other, and so fell into another minimum, so it gives no value, and the results are sensitive to those settings.

| Value | Source | Arithmetic | Change |
| --- | --- | --- | --- |
| Volume expansion, first order (10⁻⁶/K) | the two theories | 85.27 − 98.65 | −13.38 |
| Volume expansion, quasi-harmonic over volume (10⁻⁶/K) | the two theories | 98.65 − 85.27 | 13.38 |
| Grüneisen parameter, αBV/Cv | the two theories | −13.38 × 0.0108, which is BV/Cv in 10⁶ K | −0.14 |
| Cp (J/(K mol of atoms)) | the expansion's bar | 2 × 13.38/127.31 × 1.22, which is Cp − Cv; 127.31 is the sum of the principal expansions without their signs | 0.26 |

A value's bar is the root of the sum of the squares of its changes, and at least one in the last place that is printed.

### The polymorph's values

| At 300 K | Value | Error bar | The bar covers |
| --- | --- | --- | --- |
| Volume expansion, first order (10⁻⁶/K) | 98.7 | ±13.4 | the two theories |
| Volume expansion, quasi-harmonic over volume (10⁻⁶/K) | 85.3 | ±13.4 | the two theories |
| Grüneisen parameter, αBV/Cv | 1.07 | ±0.14 | the two theories |
| Cp (J/(K mol of atoms)) | 23.85 | ±0.26 | the expansion's bar |
| Vibrational entropy (J/(K mol of atoms)) | 36.82 | not calculated | nothing |
| Static bulk modulus (GPa) | 15.5 | not calculated | nothing |
| Bulk modulus, quasi-harmonic over volume (GPa) | 14.8 | not calculated | nothing |
| Cp (J/(g K)) | 0.452 | ±0.005 | the expansion's bar |
| Debye temperature of the hot limit, from the mean square frequency (K) | 442 | not calculated | nothing |

The linear expansion of S37 at 300 K, to first order and in 10⁻⁶/K, is:

| Run | Along a | Along b | Along c | Least principal value | Middle | Greatest |
| --- | --- | --- | --- | --- | --- | --- |
| Main | 55.2 | 48.2 | 8.6 | −14.3 | 13.4 | 99.6 |

As a test, six supercells were drawn from the harmonic phonons' own distribution of displacements, with zero-point motion. This is the rms force that the harmonic constants miss in them, as a share of the whole, at the first of 100, 300 and 600 K where it passes 40%. The test's supercell is smaller than the phonons', and has harmonic constants of its own. A large share need not shift an element's mean frequency much.

| T (K) | All atoms of S37 | S | K | As | Rb | Ag | Hg |
| --- | --- | --- | --- | --- | --- | --- | --- |
| 100 | 18% | 18% | 24% | 17% | 24% | 44% | 24% |
| 300 | 41% | 38% | 44% | 29% | 50% | 91% | 56% |

No bar covers anharmonicity beyond the quasi-harmonic level or the functional's error. A repeat of S37 in a supercell of 720 atoms had atoms that moved by 0.85 Å under one sign of the yy strain and 0.07 Å under the other, and so fell into another minimum, so it gives no value, and the results are sensitive to those settings. In S37 41% of the rms force at 300 K isn't harmonic, so its values at that temperature and above are rough. For Ag in S37 44% of the rms force isn't harmonic at 100 K, so that element's motion is rough from there. No separate long-range electric term is added to the phonons, so the splitting of longitudinal from transverse optical modes is missing at Γ and rough near it. Values above room temperature assume that the phase survives.

## Inelastic neutron scattering of polymorph S37

The phonons here are calculated in the learned interatomic potential that was used for the structure search.

A neutron that creates a phonon loses that phonon's energy, so the scattering at each momentum transfer Q maps the spectrum. For one mode of angular frequency ω and eigenvector e, the strength is |Σ b·exp(−Q·U·Q/2)·(Q·e)/√m|²·(n + 1)·ħ/(2ω). Σ runs over the primitive cell's N atoms, b is the natural element's coherent scattering length in pymatgen's table, U the atom's mean square displacement, m its mass and n the mode's occupation. The dynamical matrix is taken at Q with the atoms' positions in its phases, so e already holds the phase factor through which the atoms interfere. S(Q, E) is the sum of the strengths in an energy bin, averaged over the directions of Q, and divided by N and by the bin's width. Modes under 0.1 THz are left out.

### Polymorph S37

The phonons are the learned potential's, from a supercell of 1560 atoms. In each of 40 shells of Q, 0.25 1/Å thick, 100 vectors were drawn at random. The table gives S(Q, E) in thousandths of fm² per meV and atom, averaged over ranges of Q in 1/Å. Empty rows are skipped. Below the optical modes the scattering comes from few of the vectors, and is the least sure. Warming fills the low modes, but its thermal factor also weakens every one-phonon line, so the warm spectrum can lie under the cold one at high energies.

| Energy (meV) | 20 K, Q 0 to 2 | 20 K, Q 2 to 4 | 20 K, Q 4 to 6 | 20 K, Q 6 to 8 | 20 K, Q 8 to 10 | 300 K, Q 2 to 10 |
| --- | --- | --- | --- | --- | --- | --- |
| 0.0 to 1.6 | 5.4 | 64.2 | 107.7 | 209.0 | 326.8 | 415.8 |
| 1.6 to 3.2 | 10.7 | 109.8 | 249.3 | 434.6 | 608.0 | 572.9 |
| 3.2 to 4.9 | 8.5 | 80.9 | 192.0 | 347.9 | 504.1 | 380.8 |
| 4.9 to 6.5 | 6.8 | 58.1 | 140.8 | 253.8 | 360.6 | 219.4 |
| 6.5 to 8.1 | 5.6 | 48.3 | 111.1 | 202.4 | 295.2 | 149.7 |
| 8.1 to 9.7 | 4.6 | 37.4 | 88.5 | 157.7 | 232.1 | 102.6 |
| 9.7 to 11.4 | 3.3 | 27.5 | 62.1 | 114.2 | 168.0 | 69.5 |
| 11.4 to 13.0 | 2.3 | 19.3 | 43.8 | 81.9 | 116.5 | 45.6 |
| 13.0 to 14.6 | 1.3 | 12.0 | 28.5 | 50.3 | 72.8 | 25.3 |
| 14.6 to 16.2 | 1.6 | 14.6 | 33.8 | 59.5 | 87.7 | 28.3 |
| 16.2 to 17.8 | 1.2 | 10.0 | 23.6 | 41.9 | 59.7 | 17.6 |
| 17.8 to 19.5 | 0.8 | 6.7 | 15.6 | 27.9 | 40.2 | 11.5 |
| 19.5 to 21.1 | 0.5 | 3.5 | 8.2 | 14.7 | 21.5 | 5.8 |
| 21.1 to 22.7 | 0.8 | 5.8 | 13.6 | 24.1 | 34.8 | 8.8 |
| 22.7 to 24.3 | 0.4 | 2.5 | 5.9 | 10.5 | 14.5 | 3.8 |
| 24.3 to 25.9 | 0.8 | 4.6 | 11.3 | 19.9 | 29.0 | 6.8 |
| 25.9 to 27.6 | 0.6 | 3.3 | 8.1 | 14.6 | 20.5 | 4.9 |
| 27.6 to 29.2 | 0.6 | 3.6 | 8.7 | 15.6 | 21.7 | 4.8 |
| 29.2 to 30.8 | 0.1 | 0.6 | 1.5 | 2.5 | 4.0 | 0.7 |
| 30.8 to 32.4 | 0.1 | 0.6 | 1.5 | 2.7 | 4.0 | 0.9 |
| 32.4 to 34.1 | 0.2 | 0.7 | 1.9 | 3.5 | 5.0 | 1.0 |
| 34.1 to 35.7 | 0.2 | 0.8 | 2.2 | 3.9 | 5.7 | 1.0 |
| 37.3 to 38.9 | 0.1 | 0.3 | 1.1 | 1.7 | 2.3 | 0.6 |
| 38.9 to 40.5 | 0.3 | 1.1 | 3.8 | 5.9 | 8.4 | 1.7 |
| 40.5 to 42.2 | 0.4 | 1.8 | 5.8 | 9.9 | 13.2 | 2.9 |
| 42.2 to 43.8 | 0.4 | 1.5 | 4.8 | 7.8 | 10.2 | 2.1 |
| 43.8 to 45.4 | 0.9 | 3.7 | 12.1 | 19.9 | 27.6 | 5.6 |
| 45.4 to 47.0 | 0.5 | 1.8 | 6.2 | 9.6 | 13.5 | 2.6 |
| 47.0 to 48.7 | 0.2 | 0.8 | 2.5 | 4.1 | 5.7 | 1.1 |
| 48.7 to 50.3 | 0.1 | 0.5 | 1.7 | 3.1 | 4.1 | 0.7 |
| 50.3 to 51.9 | 0.2 | 0.9 | 2.8 | 4.7 | 6.3 | 1.1 |
| 51.9 to 53.5 | 0.3 | 1.2 | 4.0 | 6.6 | 9.5 | 1.7 |
| 53.5 to 55.1 | 0.3 | 1.3 | 4.0 | 6.5 | 9.1 | 1.6 |
| 58.4 to 60.0 | 0.0 | 0.2 | 0.7 | 1.0 | 1.6 | 0.2 |
| 60.0 to 61.6 | 0.4 | 1.6 | 5.1 | 7.6 | 11.7 | 1.9 |
| 61.6 to 63.3 | 0.2 | 0.7 | 2.1 | 3.2 | 4.9 | 0.8 |

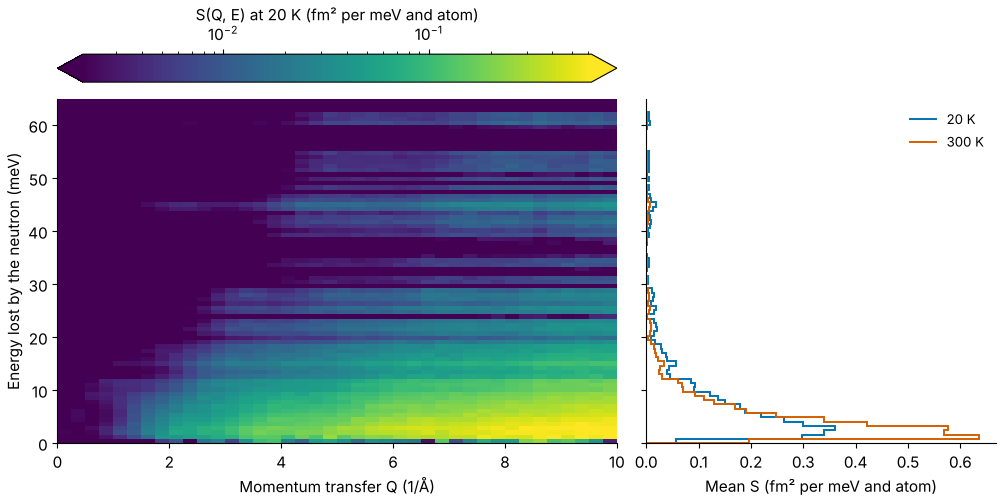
The coherent one-phonon scattering by a powder of S37 at 20 K (left, on a logarithmic scale), and its mean over Q from 2 to 10 1/Å at two temperatures (right). The speckle comes from sampling 100 vectors in each shell of Q.

These are the peaks of the mean spectrum at 20 K. A peak is a bin, 0.81 meV wide, that stands over three combined standard errors above the dip between it and any higher one. The search starts after the first bin that lies wholly above 0.1 THz, and at most the ten highest are listed.

| Energy (meV) | THz | S (fm² per meV and atom) | Standard error of S over ten batches of directions |
| --- | --- | --- | --- |
| 2.8 | 0.69 | 0.3611 | ±0.0044 |
| 15.0 | 3.63 | 0.0572 | ±0.0007 |
| 21.5 | 5.20 | 0.0203 | ±0.0003 |
| 25.5 | 6.18 | 0.0177 | ±0.0002 |
| 28.0 | 6.76 | 0.0145 | ±0.0003 |
| 41.8 | 10.10 | 0.0090 | ±0.0002 |
| 45.0 | 10.88 | 0.0181 | ±0.0003 |
| 51.5 | 12.45 | 0.0059 | ±0.0002 |
| 54.7 | 13.24 | 0.0058 | ±0.0001 |
| 60.4 | 14.61 | 0.0075 | ±0.0002 |

### Limits

As a test, six supercells were drawn from the harmonic phonons' own distribution of displacements, with zero-point motion. This is the rms force that the harmonic constants miss in them, as a share of the whole, at the first of 100, 300 and 600 K where it passes 40%. The test's supercell is smaller than the phonons', and has harmonic constants of its own. A large share need not shift an element's mean frequency much.

| T (K) | All atoms of S37 | S | K | As | Rb | Ag | Hg |
| --- | --- | --- | --- | --- | --- | --- | --- |
| 100 | 18% | 18% | 24% | 17% | 24% | 44% | 24% |
| 300 | 41% | 38% | 44% | 29% | 50% | 91% | 56% |

The bars cover the sampling alone. Incoherent scattering, absorption, scattering by several phonons and the modes' widths are left out, as is which Q and E an instrument can reach. In S37 41% of the rms force at 300 K isn't harmonic, so its values at that temperature and above are rough. For Ag in S37 44% of the rms force isn't harmonic at 100 K, so that element's motion is rough from there. No separate long-range electric term is added to the phonons, so the splitting of longitudinal from transverse optical modes is missing at Γ and rough near it. Neutrons are strongly absorbed by natural Hg, and that absorption is left out.

## Powder patterns and thermal motion of polymorph S37

DFT here is VASP in r²SCAN+rVV10.

The phonons here are calculated in the learned interatomic potential that was used for the structure search.

A powder pattern is how a laboratory would recognise the phase. The lines' places follow from the cell by Bragg's law, λ = 2d sin θ, and their strengths from the structure factor F = Σ f·exp(−2π² g·U·g)·exp(2πi g·r), summed over the atoms. Here g is the reciprocal vector of length 1/d, r an atom's place, U its tensor of mean square displacements, and f its scattering strength. For X-rays f starts at the atomic number and falls with sin θ/λ, and for neutrons it's a fixed length, which doesn't grow with the atomic number. Both come from standard tables for neutral, natural atoms. The wavelength is set to λ = 1.5406 Å (copper Kα₁) throughout.

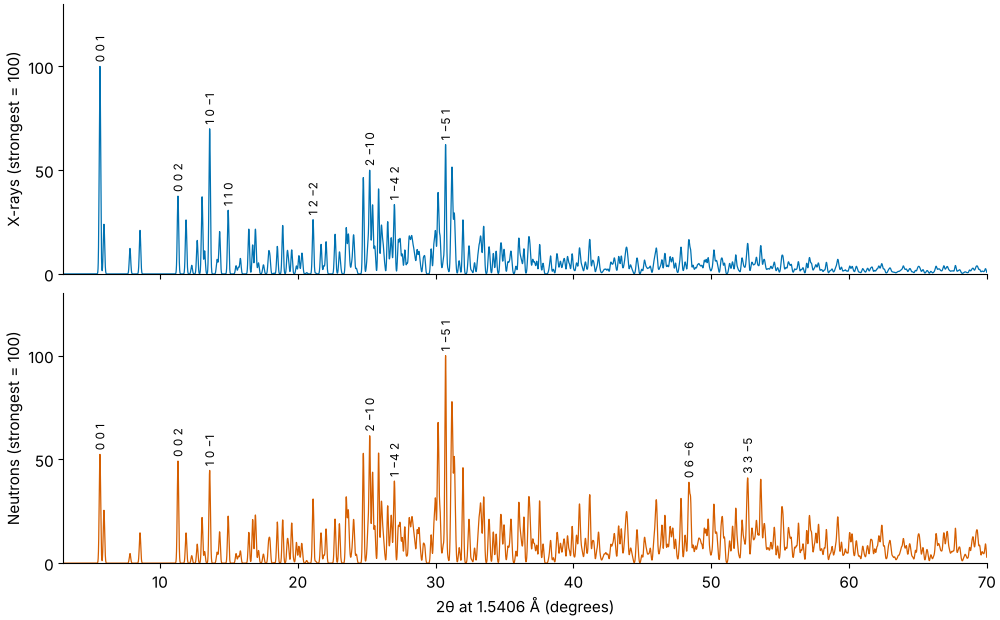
The calculated powder pattern of S37, for X-rays (top) and neutrons (bottom). Lines are given a full width of 0.12°, and some strong peaks are labelled, in the conventional cell of S37, by the reflection that adds the most at their top.

### Polymorph S37

DFT's static cell, in P1, has a = 6.954, b = 14.927 and c = 15.660 Å, with α = 94.7°, β = 93.1° and γ = 97.9°. The thermal strain comes from the learned potential's phonons in twelve strained cells. To first order it is the elastic compliance times Σ E·γ/V, where E is a mode's energy with its zero-point part, γ its Grüneisen tensor and V the volume. At 300 K that gives 1.76%, 1.44% and 0.33% along a, b and c. The cell then has a = 7.077, b = 15.145 and c = 15.712 Å, with α = 94.6°, β = 92.6° and γ = 99.8°, which is 3.1% larger in volume. The fractional coordinates are left as DFT's.

#### Thermal motion

An atom of mass m has U = Σ E·e·e*/(m·ω²), averaged over the mesh's wave vectors and summed over the branches, where E is a mode's energy with its zero-point part and e the atom's part of its eigenvector. These come from the learned potential's harmonic phonons, on a mesh of 12×6×4. A finite mesh misses a little of the longest waves' motion. At 300 K the distinct sites have the following, in Å², with B = 8π²U for the mean.

| Element and Wyckoff letter | x | y | z | Least U | Middle | Greatest | Mean U | B |
| --- | --- | --- | --- | --- | --- | --- | --- | --- |
| S a | 0.6216 | 0.9387 | 0.8260 | 0.0271 | 0.0341 | 0.0485 | 0.0366 | 2.89 |
| S a | 0.3596 | 0.1023 | 0.2299 | 0.0260 | 0.0327 | 0.0519 | 0.0369 | 2.91 |
| S a | 0.5270 | 0.1409 | 0.9211 | 0.0208 | 0.0312 | 0.0398 | 0.0306 | 2.42 |
| S a | 0.3915 | 0.8210 | 0.0165 | 0.0223 | 0.0312 | 0.0468 | 0.0334 | 2.64 |
| S a | 0.7643 | 0.9466 | 0.3517 | 0.0240 | 0.0295 | 0.0452 | 0.0329 | 2.60 |
| S a | 0.0810 | 0.0313 | 0.7126 | 0.0239 | 0.0356 | 0.0425 | 0.0340 | 2.68 |
| S a | 0.4177 | 0.8293 | 0.6104 | 0.0246 | 0.0305 | 0.0407 | 0.0319 | 2.52 |
| S a | 0.4433 | 0.8475 | 0.4826 | 0.0201 | 0.0301 | 0.0358 | 0.0287 | 2.26 |
| S a | 0.4715 | 0.8905 | 0.1352 | 0.0213 | 0.0319 | 0.0554 | 0.0362 | 2.86 |
| S a | 0.5010 | 0.0890 | 0.6070 | 0.0206 | 0.0327 | 0.0433 | 0.0322 | 2.54 |
| S a | 0.6141 | 0.2141 | 0.0378 | 0.0241 | 0.0344 | 0.0378 | 0.0321 | 2.53 |
| S a | 0.5487 | 0.1144 | 0.4815 | 0.0209 | 0.0345 | 0.0435 | 0.0330 | 2.60 |
| S a | 0.3118 | 0.2724 | 0.7392 | 0.0223 | 0.0342 | 0.0628 | 0.0398 | 3.14 |
| S a | 0.9556 | 0.3452 | 0.1591 | 0.0295 | 0.0307 | 0.0387 | 0.0330 | 2.60 |
| S a | 0.1777 | 0.4568 | 0.8607 | 0.0214 | 0.0379 | 0.0630 | 0.0408 | 3.22 |
| S a | 0.0053 | 0.0996 | 0.9185 | 0.0239 | 0.0291 | 0.0355 | 0.0295 | 2.33 |
| S a | 0.5272 | 0.3010 | 0.3674 | 0.0292 | 0.0297 | 0.0583 | 0.0391 | 3.08 |
| S a | 0.8080 | 0.3958 | 0.6399 | 0.0225 | 0.0285 | 0.0533 | 0.0348 | 2.75 |
| S a | 0.0353 | 0.1534 | 0.5584 | 0.0209 | 0.0296 | 0.0491 | 0.0332 | 2.62 |
| S a | 0.0979 | 0.1816 | 0.4355 | 0.0204 | 0.0352 | 0.0645 | 0.0400 | 3.16 |
| S a | 0.0908 | 0.1693 | 0.0365 | 0.0212 | 0.0300 | 0.0356 | 0.0289 | 2.28 |
| S a | 0.2418 | 0.4749 | 0.5475 | 0.0183 | 0.0320 | 0.0357 | 0.0287 | 2.26 |
| S a | 0.2596 | 0.5131 | 0.9842 | 0.0196 | 0.0372 | 0.0683 | 0.0417 | 3.29 |
| S a | 0.3532 | 0.5655 | 0.3108 | 0.0216 | 0.0243 | 0.0506 | 0.0322 | 2.54 |
| S a | 0.9956 | 0.7094 | 0.8943 | 0.0319 | 0.0375 | 0.0582 | 0.0425 | 3.36 |
| S a | 0.6028 | 0.6110 | 0.1191 | 0.0222 | 0.0493 | 0.1644 | 0.0787 | 6.21 |
| S a | 0.9064 | 0.8664 | 0.0326 | 0.0199 | 0.0326 | 0.0368 | 0.0298 | 2.35 |
| S a | 0.6576 | 0.4108 | 0.8518 | 0.0215 | 0.0275 | 0.0473 | 0.0321 | 2.53 |
| S a | 0.1283 | 0.7394 | 0.2837 | 0.0204 | 0.0324 | 0.0381 | 0.0303 | 2.39 |
| S a | 0.5532 | 0.6574 | 0.7348 | 0.0266 | 0.0329 | 0.0547 | 0.0381 | 3.00 |
| S a | 0.8006 | 0.5311 | 0.4856 | 0.0195 | 0.0266 | 0.0307 | 0.0256 | 2.02 |
| S a | 0.8674 | 0.5577 | 0.3635 | 0.0215 | 0.0267 | 0.0799 | 0.0427 | 3.37 |
| S a | 0.7358 | 0.4721 | 0.9733 | 0.0180 | 0.0271 | 0.0474 | 0.0308 | 2.43 |
| S a | 0.8762 | 0.7721 | 0.6156 | 0.0255 | 0.0287 | 0.0441 | 0.0328 | 2.59 |
| S a | 0.0023 | 0.9446 | 0.1455 | 0.0257 | 0.0282 | 0.0445 | 0.0328 | 2.59 |
| S a | 0.9221 | 0.7959 | 0.4901 | 0.0220 | 0.0325 | 0.0416 | 0.0320 | 2.53 |
| K a | 0.1778 | 0.9141 | 0.8628 | 0.0277 | 0.0374 | 0.0737 | 0.0463 | 3.65 |
| K a | 0.2327 | 0.9485 | 0.3437 | 0.0265 | 0.0385 | 0.0597 | 0.0416 | 3.28 |
| K a | 0.6504 | 0.7444 | 0.2820 | 0.0240 | 0.0421 | 0.0774 | 0.0478 | 3.78 |
| K a | 0.0390 | 0.5633 | 0.1536 | 0.0265 | 0.0325 | 0.0842 | 0.0477 | 3.77 |
| As a | 0.3039 | 0.0142 | 0.1126 | 0.0225 | 0.0281 | 0.0421 | 0.0309 | 2.44 |
| As a | 0.1724 | 0.0251 | 0.5827 | 0.0217 | 0.0262 | 0.0390 | 0.0290 | 2.29 |
| As a | 0.7586 | 0.9223 | 0.4851 | 0.0199 | 0.0259 | 0.0296 | 0.0251 | 1.99 |
| As a | 0.7032 | 0.0245 | 0.9481 | 0.0233 | 0.0278 | 0.0333 | 0.0281 | 2.22 |
| As a | 0.9220 | 0.2927 | 0.0250 | 0.0227 | 0.0287 | 0.0345 | 0.0286 | 2.26 |
| As a | 0.9260 | 0.3992 | 0.5105 | 0.0203 | 0.0230 | 0.0343 | 0.0259 | 2.04 |
| As a | 0.4083 | 0.2442 | 0.4817 | 0.0192 | 0.0252 | 0.0326 | 0.0257 | 2.03 |
| As a | 0.3546 | 0.3385 | 0.8711 | 0.0210 | 0.0303 | 0.0402 | 0.0305 | 2.41 |
| As a | 0.5678 | 0.5961 | 0.9806 | 0.0263 | 0.0307 | 0.0452 | 0.0340 | 2.69 |
| As a | 0.5618 | 0.6949 | 0.6045 | 0.0228 | 0.0276 | 0.0349 | 0.0284 | 2.24 |
| As a | 0.1656 | 0.6533 | 0.3869 | 0.0228 | 0.0230 | 0.0305 | 0.0254 | 2.01 |
| As a | 0.0798 | 0.7462 | 0.0307 | 0.0232 | 0.0305 | 0.0427 | 0.0321 | 2.54 |
| Rb a | 0.8466 | 0.1372 | 0.2320 | 0.0326 | 0.0376 | 0.0534 | 0.0412 | 3.25 |
| Rb a | 0.8204 | 0.2174 | 0.7572 | 0.0296 | 0.0330 | 0.0517 | 0.0381 | 3.01 |
| Rb a | 0.4604 | 0.3865 | 0.1553 | 0.0293 | 0.0546 | 0.1152 | 0.0664 | 5.24 |
| Rb a | 0.0512 | 0.5995 | 0.7111 | 0.0317 | 0.0420 | 0.0568 | 0.0435 | 3.43 |
| Ag a | 0.7373 | 0.9552 | 0.6739 | 0.0319 | 0.0385 | 0.2273 | 0.0993 | 7.84 |
| Ag a | 0.7173 | 0.7869 | 0.8430 | 0.0383 | 0.0490 | 0.0584 | 0.0486 | 3.83 |
| Hg a | 0.4316 | 0.3834 | 0.6378 | 0.0268 | 0.0443 | 0.0575 | 0.0429 | 3.39 |
| Hg a | 0.4067 | 0.4471 | 0.3996 | 0.0226 | 0.0296 | 0.0599 | 0.0374 | 2.95 |

| T (K) | Mean U of S | Mean U of K | Mean U of As | Mean U of Rb | Mean U of Ag | Mean U of Hg |
| --- | --- | --- | --- | --- | --- | --- |
| 0 | 0.0042 | 0.0054 | 0.0027 | 0.0039 | 0.0042 | 0.0024 |
| 100 | 0.0127 | 0.0162 | 0.0100 | 0.0162 | 0.0250 | 0.0135 |
| 200 | 0.0238 | 0.0309 | 0.0192 | 0.0317 | 0.0494 | 0.0268 |
| 300 | 0.0352 | 0.0459 | 0.0287 | 0.0473 | 0.0739 | 0.0401 |
| 400 | 0.0467 | 0.0609 | 0.0381 | 0.0630 | 0.0985 | 0.0535 |
| 600 | 0.0698 | 0.0912 | 0.0570 | 0.0943 | 0.1476 | 0.0801 |
| 900 | 0.1046 | 0.1367 | 0.0855 | 0.1414 | 0.2214 | 0.1202 |

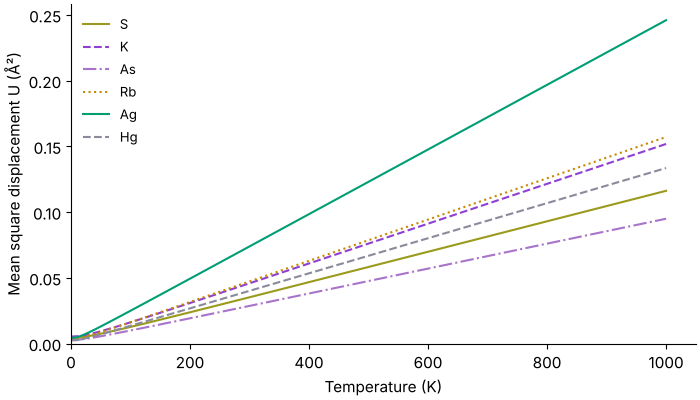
The harmonic mean square displacement along one direction in S37, averaged over directions and over each element's atoms. What remains at 0 K is zero-point motion.

#### The strongest X-ray line, worked through

For 0 0 1, d = 15.6337 Å, so 2θ = 5.65° and sin θ/λ = 0.0320 per Å. Each element's sum is over its atoms in the calculated cell of 60, and holds their phases and thermal factors.

| Element | f (electrons) | Sum, real part | Imaginary part |
| --- | --- | --- | --- |
| S | 15.78 | 0.181 | −0.816 |
| K | 18.64 | 0.464 | 1.868 |
| As | 32.69 | −0.046 | −0.479 |
| Rb | 36.54 | 0.474 | −0.149 |
| Ag | 46.64 | 0.091 | −1.716 |
| Hg | 79.52 | −1.451 | −0.172 |

Adding f times each sum gives |F| = 125.1 electrons. The line's strength is |F|² times the number of equivalent reflections, 2, times the Lorentz and polarisation factor (1 + cos²2θ)/(sin²θ·cos θ) = 820.8. Neutrons have the same form without the factor 1 + cos²2θ.

#### Lines

From 2θ = 3.1° to 70°, 906 distinct reflections reach 1% of the strongest for X-rays or for neutrons. These are the 150 strongest. Reflections that overlap are listed apart.

| h k l | d (Å) | 2θ (°) | Equivalents | X-ray F (electrons) | X-ray strength (strongest = 100) | Neutron F (fm) | Neutron strength (strongest = 100) |
| --- | --- | --- | --- | --- | --- | --- | --- |
| 0 0 1 | 15.6337 | 5.65 | 2 | 125.1 | 100.0 | 17.4 | 60.1 |
| 0 1 0 | 14.8659 | 5.94 | 2 | 64.4 | 23.9 | 12.8 | 29.2 |
| 0 1 −1 | 11.2837 | 7.83 | 2 | 60.8 | 12.3 | 7.2 | 5.3 |
| 0 1 1 | 10.3259 | 8.56 | 2 | 87.0 | 21.0 | 13.9 | 16.8 |
| 0 0 2 | 7.8169 | 11.31 | 2 | 154.0 | 37.5 | 33.7 | 56.3 |
| 0 2 0 | 7.4330 | 11.90 | 2 | 135.1 | 26.0 | 19.3 | 16.7 |
| 1 0 0 | 6.9609 | 12.71 | 2 | 111.6 | 15.5 | 16.1 | 10.2 |
| 1 −1 0 | 6.7741 | 13.06 | 2 | 177.4 | 37.1 | 26.0 | 25.2 |
| 0 1 2 | 6.6792 | 13.25 | 2 | 98.3 | 11.1 | 13.3 | 6.4 |
| 1 0 −1 | 6.5066 | 13.60 | 2 | 190.8 | 39.6 | 29.2 | 29.4 |
| 0 2 1 | 6.4935 | 13.63 | 2 | 174.3 | 32.9 | 26.3 | 23.7 |
| 1 −1 1 | 6.1745 | 14.33 | 2 | 143.8 | 20.2 | 23.5 | 17.1 |
| 1 1 0 | 5.9200 | 14.95 | 2 | 185.1 | 30.7 | 30.1 | 26.0 |
| 1 1 1 | 5.3841 | 16.45 | 2 | 170.9 | 21.5 | 26.8 | 17.0 |
| 1 −2 1 | 5.2946 | 16.73 | 2 | 140.1 | 14.0 | 32.4 | 24.0 |
| −1 2 1 | 5.2340 | 16.93 | 2 | 171.4 | 20.4 | 33.9 | 25.8 |
| 0 3 0 | 4.9553 | 17.89 | 2 | 123.1 | 9.4 | 23.0 | 10.6 |
| 1 1 −2 | 4.9292 | 17.98 | 2 | 111.5 | 7.6 | 24.0 | 11.5 |
| 0 1 3 | 4.7872 | 18.52 | 2 | 151.5 | 13.3 | 34.8 | 22.7 |
| 1 2 0 | 4.6891 | 18.91 | 2 | 205.2 | 23.3 | 36.4 | 23.9 |
| 0 3 1 | 4.6076 | 19.25 | 2 | 135.7 | 9.8 | 25.1 | 10.9 |
| 1 1 2 | 4.5342 | 19.56 | 2 | 149.8 | 11.6 | 36.1 | 22.0 |
| 0 2 −3 | 4.4566 | 19.91 | 2 | 87.9 | 3.8 | 26.5 | 11.4 |
| 1 −3 0 | 4.4172 | 20.09 | 2 | 134.2 | 8.8 | 24.0 | 9.3 |
| 1 2 −2 | 4.2041 | 21.12 | 2 | 207.2 | 18.9 | 44.0 | 28.2 |
| 1 1 −3 | 4.0913 | 21.70 | 2 | 150.0 | 9.4 | 25.3 | 8.8 |
| 0 3 2 | 4.0270 | 22.06 | 2 | 196.1 | 15.5 | 37.6 | 18.8 |
| 1 −3 2 | 3.9145 | 22.70 | 2 | 182.7 | 12.7 | 39.4 | 19.7 |
| 1 2 2 | 3.8601 | 23.02 | 2 | 159.5 | 9.4 | 41.4 | 21.1 |
| −1 3 2 | 3.7804 | 23.51 | 2 | 213.5 | 16.1 | 49.1 | 28.5 |
| 0 3 −3 | 3.7612 | 23.64 | 2 | 131.0 | 6.0 | 33.8 | 13.4 |
| 1 1 3 | 3.7537 | 23.68 | 2 | 201.5 | 14.1 | 39.6 | 18.2 |
| 0 1 4 | 3.7002 | 24.03 | 2 | 199.4 | 13.4 | 39.0 | 17.2 |
| 0 4 −1 | 3.6900 | 24.10 | 2 | 170.1 | 9.7 | 33.1 | 12.3 |
| 0 2 −4 | 3.5929 | 24.76 | 2 | 383.1 | 46.4 | 75.3 | 60.6 |
| 0 4 1 | 3.5457 | 25.09 | 2 | 167.4 | 8.6 | 32.4 | 10.9 |
| 2 −1 0 | 3.5282 | 25.22 | 2 | 400.3 | 48.7 | 81.7 | 68.8 |
| 1 0 −4 | 3.4993 | 25.43 | 2 | 305.9 | 28.0 | 64.6 | 42.4 |
| 0 4 −2 | 3.4780 | 25.59 | 2 | 156.3 | 7.2 | 34.0 | 11.6 |
| 0 3 3 | 3.4420 | 25.86 | 2 | 327.4 | 30.9 | 69.1 | 46.9 |
| −1 4 1 | 3.4182 | 26.05 | 2 | 204.5 | 11.9 | 41.4 | 16.6 |
| −1 1 4 | 3.4126 | 26.09 | 2 | 165.8 | 7.8 | 33.2 | 10.7 |
| 2 −1 1 | 3.4123 | 26.09 | 2 | 135.5 | 5.2 | 30.8 | 9.1 |
| 1 1 −4 | 3.3999 | 26.19 | 2 | 212.0 | 12.6 | 39.0 | 14.6 |
| 1 −1 4 | 3.3588 | 26.52 | 2 | 247.4 | 16.8 | 48.2 | 21.8 |
| 2 0 1 | 3.3546 | 26.55 | 2 | 187.4 | 9.6 | 34.8 | 11.3 |
| 1 2 3 | 3.3296 | 26.75 | 2 | 163.1 | 7.1 | 34.4 | 10.9 |
| 1 0 4 | 3.3235 | 26.80 | 2 | 178.3 | 8.5 | 36.5 | 12.2 |
| −1 3 3 | 3.3040 | 26.96 | 2 | 215.0 | 12.2 | 43.4 | 17.1 |
| 1 −4 2 | 3.2962 | 27.03 | 2 | 316.8 | 26.4 | 62.7 | 35.6 |
| 2 1 0 | 3.2648 | 27.29 | 2 | 187.9 | 9.1 | 33.8 | 10.2 |
| 2 0 −2 | 3.2533 | 27.39 | 2 | 161.3 | 6.6 | 34.9 | 10.8 |
| 2 1 −1 | 3.2456 | 27.46 | 2 | 169.5 | 7.3 | 34.0 | 10.2 |
| 1 −2 4 | 3.2309 | 27.59 | 2 | 191.3 | 9.2 | 39.5 | 13.6 |
| 0 3 −4 | 3.2101 | 27.77 | 2 | 215.3 | 11.5 | 48.3 | 20.0 |
| −1 2 4 | 3.1763 | 28.07 | 2 | 241.1 | 14.1 | 48.3 | 19.6 |
| 1 2 −4 | 3.1558 | 28.26 | 2 | 223.6 | 12.0 | 44.0 | 16.1 |
| 2 1 1 | 3.1483 | 28.32 | 2 | 192.7 | 8.8 | 41.8 | 14.4 |
| 1 1 4 | 3.1391 | 28.41 | 2 | 201.0 | 9.5 | 40.5 | 13.5 |
| 2 0 2 | 3.1106 | 28.68 | 2 | 194.3 | 8.8 | 43.3 | 15.1 |
| 2 1 −2 | 3.0975 | 28.80 | 2 | 206.8 | 9.8 | 47.3 | 18.0 |
| 1 −4 3 | 3.0075 | 29.68 | 2 | 204.8 | 9.0 | 39.4 | 11.7 |
| 1 −3 4 | 2.9881 | 29.88 | 2 | 244.3 | 12.7 | 49.3 | 18.2 |
| 0 2 −5 | 2.9780 | 29.98 | 2 | 244.0 | 12.5 | 56.5 | 23.7 |
| 2 2 0 | 2.9600 | 30.17 | 2 | 372.1 | 28.8 | 86.7 | 55.1 |
| 2 2 −1 | 2.9555 | 30.22 | 2 | 191.7 | 7.6 | 48.0 | 16.9 |
| 1 4 −2 | 2.9544 | 30.23 | 2 | 184.5 | 7.0 | 44.8 | 14.7 |
| 0 3 4 | 2.9445 | 30.33 | 2 | 281.4 | 16.3 | 59.4 | 25.7 |
| 1 −5 1 | 2.9074 | 30.73 | 2 | 520.2 | 54.1 | 118.8 | 100.0 |
| −1 3 4 | 2.8698 | 31.14 | 2 | 162.9 | 5.2 | 38.8 | 10.4 |
| 1 2 4 | 2.8692 | 31.15 | 2 | 261.9 | 13.3 | 57.7 | 23.0 |
| −2 2 3 | 2.8640 | 31.20 | 2 | 196.7 | 7.5 | 48.7 | 16.3 |
| 2 2 1 | 2.8634 | 31.21 | 2 | 373.1 | 26.9 | 80.9 | 45.1 |
| 2 2 −2 | 2.8512 | 31.35 | 2 | 335.2 | 21.5 | 81.6 | 45.4 |
| 1 3 −4 | 2.8472 | 31.39 | 2 | 184.5 | 6.5 | 38.7 | 10.2 |
| −1 5 1 | 2.8432 | 31.44 | 2 | 182.1 | 6.3 | 45.6 | 14.1 |
| 1 −5 2 | 2.7965 | 31.98 | 2 | 186.5 | 6.4 | 47.3 | 14.7 |
| 2 −4 0 | 2.7952 | 31.99 | 2 | 266.5 | 13.0 | 64.5 | 27.3 |
| 0 2 5 | 2.7950 | 32.00 | 2 | 191.6 | 6.7 | 40.6 | 10.8 |
| 0 3 −5 | 2.7568 | 32.45 | 2 | 213.6 | 8.1 | 46.9 | 14.1 |
| −1 2 5 | 2.7080 | 33.05 | 2 | 190.4 | 6.2 | 38.7 | 9.3 |
| 0 5 2 | 2.7006 | 33.15 | 2 | 214.1 | 7.8 | 48.3 | 14.4 |
| 2 2 2 | 2.6921 | 33.25 | 2 | 280.4 | 13.3 | 63.5 | 24.6 |
| 0 5 −3 | 2.6869 | 33.32 | 2 | 184.9 | 5.7 | 40.4 | 10.0 |
| 2 2 −3 | 2.6752 | 33.47 | 2 | 271.4 | 12.2 | 57.3 | 19.8 |
| 1 1 5 | 2.6709 | 33.52 | 2 | 244.0 | 9.9 | 51.0 | 15.7 |
| 2 −4 2 | 2.6473 | 33.83 | 2 | 168.4 | 4.6 | 40.5 | 9.7 |
| 2 3 −1 | 2.6436 | 33.88 | 2 | 207.6 | 7.0 | 45.9 | 12.4 |
| 2 3 0 | 2.6398 | 33.93 | 2 | 179.5 | 5.2 | 39.5 | 9.2 |
| 1 −5 3 | 2.6205 | 34.19 | 2 | 240.3 | 9.2 | 53.1 | 16.4 |
| 2 1 −4 | 2.6050 | 34.40 | 2 | 223.3 | 7.8 | 43.0 | 10.6 |
| 0 4 4 | 2.5815 | 34.72 | 2 | 189.9 | 5.5 | 45.8 | 11.8 |
| 2 3 1 | 2.5641 | 34.96 | 2 | 259.3 | 10.2 | 58.8 | 19.3 |
| 0 2 −6 | 2.5299 | 35.45 | 2 | 210.7 | 6.5 | 49.3 | 13.2 |
| 1 0 −6 | 2.4901 | 36.04 | 2 | 304.6 | 13.1 | 69.6 | 25.6 |
| 2 −4 3 | 2.4821 | 36.16 | 2 | 197.4 | 5.5 | 47.2 | 11.7 |
| 2 −5 1 | 2.4658 | 36.41 | 2 | 214.5 | 6.4 | 52.0 | 14.0 |
| 1 1 −6 | 2.4648 | 36.42 | 2 | 191.2 | 5.1 | 43.7 | 9.9 |
| −2 4 3 | 2.4448 | 36.73 | 2 | 230.5 | 7.2 | 52.5 | 14.0 |
| −2 5 1 | 2.4423 | 36.77 | 2 | 243.9 | 8.1 | 58.5 | 17.4 |
| 2 −3 4 | 2.4380 | 36.84 | 2 | 261.2 | 9.2 | 59.5 | 18.0 |
| 0 6 −2 | 2.4245 | 37.05 | 2 | 221.9 | 6.6 | 49.2 | 12.1 |
| 0 2 6 | 2.3936 | 37.55 | 2 | 282.8 | 10.3 | 70.4 | 24.3 |
| 3 0 1 | 2.2753 | 39.58 | 2 | 223.4 | 5.7 | 50.0 | 11.1 |
| −3 3 1 | 2.2407 | 40.21 | 2 | 180.2 | 3.6 | 51.4 | 11.4 |
| 3 −3 1 | 2.2291 | 40.43 | 2 | 279.1 | 8.5 | 73.8 | 23.3 |
| 0 2 −7 | 2.1931 | 41.13 | 2 | 253.9 | 6.8 | 61.0 | 15.5 |
| −2 6 1 | 2.1747 | 41.49 | 2 | 203.4 | 4.3 | 48.3 | 9.6 |
| 3 −3 2 | 2.1588 | 41.81 | 2 | 237.7 | 5.8 | 54.1 | 11.8 |
| 0 2 7 | 2.0885 | 43.29 | 2 | 182.1 | 3.1 | 48.7 | 9.0 |
| 0 7 1 | 2.0799 | 43.47 | 2 | 244.1 | 5.6 | 59.3 | 13.2 |
| −3 1 4 | 2.0613 | 43.89 | 2 | 269.6 | 6.6 | 66.6 | 16.4 |
| 2 −7 0 | 1.9722 | 45.98 | 2 | 262.8 | 5.7 | 70.8 | 17.1 |
| 2 4 −5 | 1.9693 | 46.05 | 2 | 202.4 | 3.4 | 58.5 | 11.7 |
| 0 0 8 | 1.9542 | 46.43 | 2 | 246.7 | 4.9 | 66.8 | 15.0 |
| 3 2 −4 | 1.9241 | 47.20 | 2 | 242.4 | 4.5 | 55.0 | 9.9 |
| 1 7 1 | 1.9018 | 47.79 | 2 | 250.1 | 4.7 | 62.0 | 12.3 |
| 3 3 −3 | 1.9008 | 47.81 | 2 | 237.2 | 4.2 | 66.8 | 14.3 |
| −2 7 2 | 1.8909 | 48.08 | 2 | 208.7 | 3.2 | 54.9 | 9.5 |
| 0 6 −6 | 1.8806 | 48.36 | 2 | 285.7 | 6.0 | 72.8 | 16.6 |
| 0 5 6 | 1.8788 | 48.41 | 2 | 239.9 | 4.2 | 58.7 | 10.8 |
| 2 −7 3 | 1.8746 | 48.52 | 2 | 267.5 | 5.2 | 73.0 | 16.6 |
| 2 −6 5 | 1.8396 | 49.51 | 2 | 228.2 | 3.6 | 58.9 | 10.4 |
| 2 6 1 | 1.8356 | 49.62 | 2 | 260.7 | 4.7 | 66.3 | 13.2 |
| 2 0 7 | 1.8302 | 49.78 | 2 | 271.9 | 5.1 | 74.2 | 16.4 |
| 2 −3 7 | 1.8165 | 50.18 | 2 | 321.4 | 7.0 | 82.7 | 20.1 |
| 3 4 1 | 1.7988 | 50.71 | 2 | 208.8 | 2.9 | 57.1 | 9.4 |
| 4 −2 0 | 1.7641 | 51.78 | 2 | 339.5 | 7.2 | 95.5 | 25.5 |
| 2 0 −8 | 1.7497 | 52.24 | 2 | 298.8 | 5.5 | 79.7 | 17.5 |
| 3 3 −5 | 1.7381 | 52.61 | 2 | 282.1 | 4.8 | 76.5 | 15.9 |
| 2 1 −8 | 1.7360 | 52.68 | 2 | 226.6 | 3.1 | 61.7 | 10.4 |
| −4 2 2 | 1.7358 | 52.69 | 2 | 223.8 | 3.0 | 59.6 | 9.6 |
| 3 4 −4 | 1.7187 | 53.26 | 2 | 229.1 | 3.1 | 58.8 | 9.2 |
| 1 8 −2 | 1.7171 | 53.31 | 2 | 277.3 | 4.5 | 70.6 | 13.3 |
| −1 7 5 | 1.7095 | 53.56 | 2 | 216.0 | 2.7 | 62.7 | 10.4 |
| −2 8 2 | 1.7091 | 53.58 | 2 | 227.1 | 3.0 | 58.4 | 9.0 |
| 0 1 9 | 1.7080 | 53.62 | 2 | 282.7 | 4.6 | 74.6 | 14.7 |
| 2 2 −8 | 1.6999 | 53.89 | 2 | 253.0 | 3.7 | 69.7 | 12.7 |
| 1 −8 5 | 1.6653 | 55.11 | 2 | 245.5 | 3.3 | 71.3 | 12.9 |
| 1 −9 2 | 1.6628 | 55.20 | 2 | 260.1 | 3.7 | 65.8 | 10.9 |
| −2 6 6 | 1.6520 | 55.59 | 2 | 246.5 | 3.2 | 63.7 | 10.1 |
| 0 9 −3 | 1.6163 | 56.92 | 2 | 229.9 | 2.7 | 62.4 | 9.4 |
| 0 7 −7 | 1.6120 | 57.09 | 2 | 241.0 | 2.9 | 67.2 | 10.8 |
| 2 −7 6 | 1.6103 | 57.16 | 2 | 284.5 | 4.1 | 75.0 | 13.4 |
| 3 3 5 | 1.6072 | 57.28 | 2 | 265.7 | 3.5 | 70.3 | 11.7 |
| −4 5 2 | 1.5992 | 57.59 | 2 | 237.9 | 2.8 | 65.9 | 10.2 |
| 1 −5 9 | 1.5358 | 60.21 | 2 | 235.8 | 2.5 | 72.9 | 11.7 |
| −3 5 7 | 1.4871 | 62.39 | 2 | 222.8 | 2.0 | 67.0 | 9.4 |
| 1 10 2 | 1.3600 | 69.00 | 2 | 235.4 | 1.8 | 72.2 | 9.5 |
| 3 −10 2 | 1.3547 | 69.31 | 2 | 232.2 | 1.8 | 71.3 | 9.2 |

### Limits

As a test, six supercells were drawn from the harmonic phonons' own distribution of displacements, with zero-point motion. This is the rms force that the harmonic constants miss in them, as a share of the whole, at the first of 100, 300 and 600 K where it passes 40%. The test's supercell is smaller than the phonons', and has harmonic constants of its own. A large share need not shift an element's mean frequency much.

| T (K) | All atoms of S37 | S | K | As | Rb | Ag | Hg |
| --- | --- | --- | --- | --- | --- | --- | --- |
| 100 | 18% | 18% | 24% | 17% | 24% | 44% | 24% |
| 300 | 41% | 38% | 44% | 29% | 50% | 91% | 56% |

Texture, absorption, anomalous scattering and diffuse scattering are left out. Neutrons are strongly absorbed by natural Hg, and that absorption is left out. In S37 41% of the rms force at 300 K isn't harmonic, so its values at that temperature and above are rough. For Ag in S37 44% of the rms force isn't harmonic at 100 K, so that element's motion is rough from there. No separate long-range electric term is added to the phonons, so the splitting of longitudinal from transverse optical modes is missing at Γ and rough near it.

## Local structure and the atoms' vibrations of polymorph S37

The phonons here are calculated in the learned interatomic potential that was used for the structure search.

Total scattering and X-ray absorption fine structure see distances between atoms, blurred by vibration. Neighbours tend to move together, so the blur is less than their separate motions would give. For two atoms joined by the unit vector d, the mean square relative displacement is σ² = d·U₁·d + d·U₂·d − 2⟨(d·u₁)(d·u₂)⟩, where U is an atom's own mean square displacement and the last term is summed over all the phonons with their phases.

### Polymorph S37

The phonons are the learned potential's, from a supercell of 1560 atoms and a mesh of 12×6×4 wave vectors. Distances are those of its static structure, with no thermal expansion.

#### Near contacts

Each row is a set of contacts that symmetry makes equal, in the first shell of its two elements. Two elements are listed if their shortest distance is within 1.25 times the larger of their nearest-neighbour distances. A shell ends at the widest gap in their distances that begins within 1.35 times the shortest. σ² is in Å². The last column is the share of the two atoms' separate motion at 300 K that their moving together removes.

| Pair | Length (Å) | In the primitive cell | σ² at 20 K | σ² at 100 K | σ² at 200 K | σ² at 300 K | σ² at 450 K | σ² at 600 K | Correlation |
| --- | --- | --- | --- | --- | --- | --- | --- | --- | --- |
| S–S | 2.060 | 1 | 0.0021 | 0.0021 | 0.0022 | 0.0025 | 0.0032 | 0.0040 | 96% |
| S–S | 2.067 | 1 | 0.0021 | 0.0021 | 0.0023 | 0.0026 | 0.0032 | 0.0040 | 96% |
| S–S | 2.067 | 1 | 0.0021 | 0.0022 | 0.0023 | 0.0026 | 0.0033 | 0.0041 | 95% |
| S–S | 2.068 | 1 | 0.0022 | 0.0022 | 0.0023 | 0.0027 | 0.0034 | 0.0042 | 96% |
| S–S | 2.071 | 1 | 0.0021 | 0.0022 | 0.0023 | 0.0026 | 0.0033 | 0.0041 | 96% |
| S–S | 2.071 | 1 | 0.0021 | 0.0022 | 0.0023 | 0.0026 | 0.0033 | 0.0041 | 96% |
| S–S | 2.071 | 1 | 0.0022 | 0.0022 | 0.0023 | 0.0026 | 0.0033 | 0.0041 | 96% |
| S–S | 2.072 | 1 | 0.0022 | 0.0022 | 0.0023 | 0.0027 | 0.0034 | 0.0042 | 97% |
| S–S | 2.074 | 1 | 0.0022 | 0.0022 | 0.0023 | 0.0027 | 0.0034 | 0.0042 | 97% |
| S–S | 2.075 | 1 | 0.0022 | 0.0022 | 0.0023 | 0.0027 | 0.0034 | 0.0042 | 96% |
| S–S | 2.077 | 1 | 0.0022 | 0.0022 | 0.0023 | 0.0026 | 0.0033 | 0.0042 | 97% |
| K–S | 3.074 | 1 | 0.0053 | 0.0075 | 0.0123 | 0.0176 | 0.0258 | 0.0342 | 68% |
| K–S | 3.085 | 1 | 0.0055 | 0.0070 | 0.0109 | 0.0155 | 0.0226 | 0.0299 | 78% |
| K–S | 3.105 | 1 | 0.0056 | 0.0070 | 0.0109 | 0.0155 | 0.0226 | 0.0298 | 71% |
| K–S | 3.119 | 1 | 0.0057 | 0.0075 | 0.0121 | 0.0172 | 0.0252 | 0.0333 | 78% |
| K–S | 3.126 | 1 | 0.0056 | 0.0078 | 0.0127 | 0.0181 | 0.0266 | 0.0351 | 68% |
| K–S | 3.145 | 1 | 0.0060 | 0.0085 | 0.0141 | 0.0202 | 0.0297 | 0.0393 | 68% |
| K–S | 3.146 | 1 | 0.0054 | 0.0075 | 0.0123 | 0.0176 | 0.0257 | 0.0340 | 66% |
| K–S | 3.148 | 1 | 0.0059 | 0.0080 | 0.0129 | 0.0184 | 0.0270 | 0.0358 | 69% |
| K–S | 3.206 | 1 | 0.0065 | 0.0101 | 0.0173 | 0.0250 | 0.0369 | 0.0489 | 69% |
| K–S | 3.207 | 1 | 0.0064 | 0.0097 | 0.0165 | 0.0239 | 0.0352 | 0.0466 | 69% |
| K–S | 3.209 | 1 | 0.0061 | 0.0097 | 0.0166 | 0.0241 | 0.0355 | 0.0470 | 67% |
| K–S | 3.209 | 1 | 0.0068 | 0.0098 | 0.0165 | 0.0239 | 0.0352 | 0.0466 | 73% |
| K–S | 3.219 | 1 | 0.0064 | 0.0098 | 0.0167 | 0.0241 | 0.0356 | 0.0472 | 70% |
| K–S | 3.236 | 1 | 0.0066 | 0.0100 | 0.0170 | 0.0245 | 0.0362 | 0.0480 | 63% |
| K–S | 3.242 | 1 | 0.0081 | 0.0136 | 0.0241 | 0.0353 | 0.0522 | 0.0694 | 79% |
| K–S | 3.249 | 1 | 0.0077 | 0.0115 | 0.0198 | 0.0287 | 0.0424 | 0.0563 | 69% |
| K–S | 3.278 | 1 | 0.0070 | 0.0113 | 0.0196 | 0.0285 | 0.0421 | 0.0558 | 55% |
| K–S | 3.293 | 1 | 0.0082 | 0.0133 | 0.0235 | 0.0343 | 0.0509 | 0.0675 | 59% |
| K–S | 3.401 | 1 | 0.0081 | 0.0140 | 0.0249 | 0.0364 | 0.0540 | 0.0718 | 49% |
| K–S | 3.423 | 1 | 0.0081 | 0.0157 | 0.0284 | 0.0417 | 0.0620 | 0.0823 | 37% |
| K–S | 3.513 | 1 | 0.0083 | 0.0191 | 0.0355 | 0.0523 | 0.0779 | 0.1035 | 18% |
| K–S | 3.542 | 1 | 0.0095 | 0.0184 | 0.0336 | 0.0495 | 0.0737 | 0.0979 | 39% |
| K–S | 3.543 | 1 | 0.0113 | 0.0274 | 0.0518 | 0.0767 | 0.1145 | 0.1523 | 28% |
| K–S | 3.562 | 1 | 0.0086 | 0.0185 | 0.0342 | 0.0505 | 0.0751 | 0.0999 | 33% |
| K–S | 3.579 | 1 | 0.0115 | 0.0257 | 0.0481 | 0.0712 | 0.1062 | 0.1412 | 14% |
| K–S | 3.624 | 1 | 0.0127 | 0.0307 | 0.0581 | 0.0862 | 0.1287 | 0.1713 | 5% |
| K–S | 3.690 | 1 | 0.0110 | 0.0259 | 0.0488 | 0.0723 | 0.1079 | 0.1435 | 26% |
| K–S | 3.722 | 1 | 0.0156 | 0.0423 | 0.0815 | 0.1213 | 0.1813 | 0.2414 | 3% |
| K–S | 3.805 | 1 | 0.0121 | 0.0310 | 0.0589 | 0.0875 | 0.1306 | 0.1739 | 7% |
| K–S | 3.833 | 1 | 0.0299 | 0.1123 | 0.2213 | 0.3310 | 0.4958 | 0.6608 | −42% |
| K–S | 3.862 | 1 | 0.0119 | 0.0326 | 0.0622 | 0.0924 | 0.1380 | 0.1837 | 0% |
| K–S | 3.869 | 1 | 0.0091 | 0.0209 | 0.0389 | 0.0574 | 0.0855 | 0.1136 | 21% |
| K–S | 3.882 | 1 | 0.0115 | 0.0298 | 0.0564 | 0.0837 | 0.1249 | 0.1662 | 0% |
| K–S | 3.912 | 1 | 0.0101 | 0.0229 | 0.0428 | 0.0633 | 0.0944 | 0.1256 | 13% |
| K–S | 3.951 | 1 | 0.0151 | 0.0407 | 0.0782 | 0.1164 | 0.1739 | 0.2316 | −6% |
| As–S | 2.151 | 1 | 0.0018 | 0.0018 | 0.0020 | 0.0023 | 0.0030 | 0.0038 | 96% |
| As–S | 2.157 | 1 | 0.0018 | 0.0018 | 0.0020 | 0.0023 | 0.0031 | 0.0039 | 97% |
| As–S | 2.162 | 1 | 0.0018 | 0.0018 | 0.0020 | 0.0024 | 0.0031 | 0.0039 | 96% |
| As–S | 2.163 | 1 | 0.0018 | 0.0018 | 0.0020 | 0.0024 | 0.0032 | 0.0040 | 96% |
| As–S | 2.166 | 1 | 0.0018 | 0.0018 | 0.0020 | 0.0024 | 0.0032 | 0.0040 | 96% |
| As–S | 2.171 | 1 | 0.0018 | 0.0018 | 0.0020 | 0.0024 | 0.0031 | 0.0040 | 96% |
| As–S | 2.172 | 1 | 0.0018 | 0.0018 | 0.0020 | 0.0024 | 0.0032 | 0.0041 | 95% |
| As–S | 2.187 | 1 | 0.0018 | 0.0019 | 0.0021 | 0.0025 | 0.0033 | 0.0042 | 97% |
| As–S | 2.191 | 1 | 0.0018 | 0.0019 | 0.0021 | 0.0026 | 0.0034 | 0.0043 | 96% |
| As–S | 2.204 | 1 | 0.0019 | 0.0019 | 0.0022 | 0.0026 | 0.0035 | 0.0044 | 95% |
| As–S | 2.207 | 1 | 0.0019 | 0.0020 | 0.0022 | 0.0027 | 0.0036 | 0.0046 | 95% |
| As–S | 2.226 | 1 | 0.0020 | 0.0021 | 0.0024 | 0.0030 | 0.0040 | 0.0051 | 95% |
| As–S | 2.257 | 1 | 0.0020 | 0.0021 | 0.0025 | 0.0030 | 0.0041 | 0.0053 | 95% |
| As–S | 2.264 | 1 | 0.0021 | 0.0022 | 0.0025 | 0.0032 | 0.0043 | 0.0055 | 95% |
| As–S | 2.271 | 1 | 0.0021 | 0.0022 | 0.0026 | 0.0033 | 0.0044 | 0.0057 | 93% |
| As–S | 2.271 | 1 | 0.0022 | 0.0022 | 0.0026 | 0.0033 | 0.0045 | 0.0058 | 94% |
| As–S | 2.276 | 1 | 0.0021 | 0.0022 | 0.0026 | 0.0033 | 0.0044 | 0.0057 | 95% |
| As–S | 2.277 | 1 | 0.0021 | 0.0022 | 0.0026 | 0.0033 | 0.0044 | 0.0057 | 96% |
| As–S | 2.286 | 1 | 0.0022 | 0.0023 | 0.0028 | 0.0035 | 0.0048 | 0.0062 | 95% |
| As–S | 2.287 | 1 | 0.0022 | 0.0023 | 0.0028 | 0.0035 | 0.0048 | 0.0062 | 93% |
| As–S | 2.292 | 1 | 0.0022 | 0.0023 | 0.0028 | 0.0036 | 0.0049 | 0.0064 | 93% |
| As–S | 2.292 | 1 | 0.0022 | 0.0024 | 0.0029 | 0.0037 | 0.0050 | 0.0065 | 93% |
| As–S | 2.292 | 1 | 0.0022 | 0.0023 | 0.0028 | 0.0035 | 0.0049 | 0.0062 | 94% |
| As–S | 2.293 | 1 | 0.0022 | 0.0023 | 0.0028 | 0.0035 | 0.0048 | 0.0062 | 94% |
| As–S | 2.294 | 1 | 0.0022 | 0.0023 | 0.0027 | 0.0035 | 0.0047 | 0.0061 | 94% |
| As–S | 2.296 | 1 | 0.0022 | 0.0023 | 0.0028 | 0.0036 | 0.0049 | 0.0063 | 94% |
| As–S | 2.300 | 1 | 0.0022 | 0.0024 | 0.0029 | 0.0037 | 0.0050 | 0.0065 | 94% |
| As–S | 2.300 | 1 | 0.0022 | 0.0024 | 0.0030 | 0.0038 | 0.0053 | 0.0068 | 95% |
| As–S | 2.301 | 1 | 0.0023 | 0.0023 | 0.0028 | 0.0036 | 0.0049 | 0.0064 | 93% |
| As–S | 2.302 | 1 | 0.0023 | 0.0024 | 0.0029 | 0.0037 | 0.0050 | 0.0065 | 94% |
| As–S | 2.308 | 1 | 0.0023 | 0.0024 | 0.0030 | 0.0039 | 0.0053 | 0.0069 | 93% |
| As–S | 2.324 | 1 | 0.0024 | 0.0025 | 0.0032 | 0.0041 | 0.0057 | 0.0074 | 92% |
| As–S | 2.326 | 1 | 0.0024 | 0.0025 | 0.0032 | 0.0041 | 0.0057 | 0.0073 | 95% |
| As–S | 2.326 | 1 | 0.0024 | 0.0025 | 0.0032 | 0.0041 | 0.0057 | 0.0074 | 92% |
| As–S | 2.332 | 1 | 0.0025 | 0.0026 | 0.0033 | 0.0042 | 0.0059 | 0.0076 | 93% |
| As–S | 2.333 | 1 | 0.0025 | 0.0027 | 0.0034 | 0.0044 | 0.0061 | 0.0079 | 90% |
| Rb–S | 3.229 | 1 | 0.0047 | 0.0083 | 0.0146 | 0.0212 | 0.0313 | 0.0415 | 73% |
| Rb–S | 3.309 | 1 | 0.0055 | 0.0085 | 0.0147 | 0.0214 | 0.0317 | 0.0420 | 76% |
| Rb–S | 3.332 | 1 | 0.0057 | 0.0091 | 0.0159 | 0.0231 | 0.0342 | 0.0453 | 68% |
| Rb–S | 3.349 | 1 | 0.0055 | 0.0091 | 0.0159 | 0.0232 | 0.0344 | 0.0456 | 61% |
| Rb–S | 3.352 | 1 | 0.0053 | 0.0097 | 0.0173 | 0.0254 | 0.0376 | 0.0499 | 69% |
| Rb–S | 3.377 | 1 | 0.0058 | 0.0093 | 0.0162 | 0.0237 | 0.0350 | 0.0465 | 64% |
| Rb–S | 3.383 | 1 | 0.0061 | 0.0108 | 0.0193 | 0.0282 | 0.0418 | 0.0556 | 67% |
| Rb–S | 3.385 | 1 | 0.0055 | 0.0095 | 0.0168 | 0.0245 | 0.0363 | 0.0482 | 63% |
| Rb–S | 3.390 | 1 | 0.0056 | 0.0102 | 0.0181 | 0.0265 | 0.0393 | 0.0522 | 70% |
| Rb–S | 3.405 | 1 | 0.0064 | 0.0115 | 0.0206 | 0.0302 | 0.0449 | 0.0596 | 67% |
| Rb–S | 3.415 | 1 | 0.0058 | 0.0113 | 0.0204 | 0.0300 | 0.0445 | 0.0591 | 64% |
| Rb–S | 3.422 | 1 | 0.0059 | 0.0114 | 0.0207 | 0.0304 | 0.0451 | 0.0599 | 62% |
| Rb–S | 3.423 | 1 | 0.0073 | 0.0132 | 0.0240 | 0.0352 | 0.0524 | 0.0696 | 84% |
| Rb–S | 3.431 | 1 | 0.0067 | 0.0120 | 0.0216 | 0.0318 | 0.0472 | 0.0627 | 60% |
| Rb–S | 3.460 | 1 | 0.0061 | 0.0108 | 0.0193 | 0.0283 | 0.0420 | 0.0558 | 53% |
| Rb–S | 3.463 | 1 | 0.0060 | 0.0113 | 0.0204 | 0.0299 | 0.0443 | 0.0589 | 56% |
| Rb–S | 3.506 | 1 | 0.0064 | 0.0139 | 0.0255 | 0.0376 | 0.0560 | 0.0744 | 44% |
| Rb–S | 3.508 | 1 | 0.0066 | 0.0123 | 0.0222 | 0.0327 | 0.0485 | 0.0645 | 49% |
| Rb–S | 3.520 | 1 | 0.0066 | 0.0148 | 0.0275 | 0.0406 | 0.0605 | 0.0804 | 42% |
| Rb–S | 3.526 | 1 | 0.0075 | 0.0149 | 0.0274 | 0.0403 | 0.0600 | 0.0798 | 42% |
| Rb–S | 3.538 | 1 | 0.0067 | 0.0151 | 0.0281 | 0.0414 | 0.0617 | 0.0820 | 29% |
| Rb–S | 3.546 | 1 | 0.0076 | 0.0154 | 0.0284 | 0.0419 | 0.0624 | 0.0830 | 41% |
| Rb–S | 3.611 | 1 | 0.0081 | 0.0173 | 0.0323 | 0.0477 | 0.0711 | 0.0945 | 40% |
| Rb–S | 3.622 | 1 | 0.0066 | 0.0149 | 0.0277 | 0.0409 | 0.0609 | 0.0810 | 34% |
| Rb–S | 3.625 | 1 | 0.0100 | 0.0294 | 0.0566 | 0.0842 | 0.1258 | 0.1676 | 30% |
| Rb–S | 3.626 | 1 | 0.0077 | 0.0165 | 0.0307 | 0.0453 | 0.0675 | 0.0898 | 39% |
| Rb–S | 3.642 | 1 | 0.0093 | 0.0221 | 0.0418 | 0.0621 | 0.0926 | 0.1233 | 34% |
| Rb–S | 3.652 | 1 | 0.0103 | 0.0309 | 0.0596 | 0.0887 | 0.1325 | 0.1765 | 2% |
| Rb–S | 3.688 | 1 | 0.0103 | 0.0270 | 0.0515 | 0.0766 | 0.1144 | 0.1523 | 18% |
| Rb–S | 3.739 | 1 | 0.0082 | 0.0185 | 0.0347 | 0.0513 | 0.0765 | 0.1018 | 27% |
| Rb–S | 3.752 | 1 | 0.0113 | 0.0326 | 0.0628 | 0.0935 | 0.1398 | 0.1861 | 26% |
| Rb–S | 3.778 | 1 | 0.0102 | 0.0268 | 0.0513 | 0.0762 | 0.1139 | 0.1516 | 40% |
| Rb–S | 3.884 | 1 | 0.0084 | 0.0213 | 0.0403 | 0.0598 | 0.0893 | 0.1188 | 18% |
| Rb–S | 4.051 | 1 | 0.0109 | 0.0347 | 0.0672 | 0.1002 | 0.1498 | 0.1995 | 7% |
| Rb–S | 4.081 | 1 | 0.0094 | 0.0284 | 0.0547 | 0.0813 | 0.1215 | 0.1618 | 1% |
| Rb–S | 4.128 | 1 | 0.0122 | 0.0394 | 0.0765 | 0.1141 | 0.1706 | 0.2273 | −5% |
| Ag–S | 2.484 | 1 | 0.0031 | 0.0038 | 0.0055 | 0.0077 | 0.0111 | 0.0145 | 92% |
| Ag–S | 2.524 | 1 | 0.0034 | 0.0044 | 0.0068 | 0.0095 | 0.0138 | 0.0182 | 90% |
| Ag–S | 2.524 | 1 | 0.0034 | 0.0043 | 0.0067 | 0.0093 | 0.0136 | 0.0179 | 89% |
| Ag–S | 2.553 | 1 | 0.0036 | 0.0048 | 0.0075 | 0.0106 | 0.0155 | 0.0205 | 87% |
| Ag–S | 2.604 | 1 | 0.0037 | 0.0056 | 0.0092 | 0.0132 | 0.0194 | 0.0256 | 81% |
| Ag–S | 2.785 | 1 | 0.0074 | 0.0173 | 0.0324 | 0.0480 | 0.0715 | 0.0951 | 37% |
| Ag–S | 2.891 | 1 | 0.0178 | 0.0703 | 0.1384 | 0.2070 | 0.3100 | 0.4132 | 21% |
| Ag–S | 3.193 | 1 | 0.0164 | 0.0592 | 0.1162 | 0.1736 | 0.2599 | 0.3463 | 25% |
| Ag–S | 3.272 | 1 | 0.0066 | 0.0162 | 0.0305 | 0.0451 | 0.0672 | 0.0894 | 40% |
| Hg–S | 2.388 | 1 | 0.0019 | 0.0021 | 0.0027 | 0.0036 | 0.0050 | 0.0064 | 92% |
| Hg–S | 2.462 | 1 | 0.0023 | 0.0027 | 0.0037 | 0.0051 | 0.0072 | 0.0094 | 94% |
| Hg–S | 2.464 | 1 | 0.0025 | 0.0031 | 0.0045 | 0.0062 | 0.0090 | 0.0118 | 91% |
| Hg–S | 2.488 | 1 | 0.0026 | 0.0034 | 0.0052 | 0.0072 | 0.0104 | 0.0137 | 90% |
| Hg–S | 2.551 | 1 | 0.0031 | 0.0048 | 0.0078 | 0.0112 | 0.0164 | 0.0217 | 84% |
| Hg–S | 2.603 | 1 | 0.0034 | 0.0056 | 0.0094 | 0.0135 | 0.0198 | 0.0262 | 84% |
| Hg–S | 3.007 | 1 | 0.0055 | 0.0114 | 0.0209 | 0.0308 | 0.0458 | 0.0609 | 49% |
| K–As | 3.455 | 1 | 0.0059 | 0.0105 | 0.0189 | 0.0277 | 0.0412 | 0.0547 | 55% |
| K–Ag | 3.456 | 1 | 0.0067 | 0.0139 | 0.0259 | 0.0382 | 0.0570 | 0.0758 | 60% |
| Ag–As | 2.978 | 1 | 0.0046 | 0.0112 | 0.0212 | 0.0315 | 0.0470 | 0.0625 | 46% |
| Rb–Ag | 3.921 | 1 | 0.0096 | 0.0324 | 0.0635 | 0.0949 | 0.1421 | 0.1894 | 45% |
| Rb–Ag | 4.265 | 1 | 0.0068 | 0.0194 | 0.0376 | 0.0561 | 0.0839 | 0.1118 | 34% |
| Rb–Ag | 5.145 | 1 | 0.0079 | 0.0243 | 0.0474 | 0.0707 | 0.1058 | 0.1410 | 24% |
| Rb–Hg | 3.991 | 1 | 0.0067 | 0.0204 | 0.0398 | 0.0594 | 0.0889 | 0.1184 | 46% |
| Rb–Hg | 4.265 | 1 | 0.0060 | 0.0180 | 0.0350 | 0.0523 | 0.0782 | 0.1042 | 29% |
| Rb–Hg | 4.613 | 1 | 0.0067 | 0.0214 | 0.0419 | 0.0626 | 0.0936 | 0.1248 | 24% |
| Rb–Hg | 5.019 | 1 | 0.0067 | 0.0208 | 0.0407 | 0.0607 | 0.0909 | 0.1211 | 41% |
| Rb–Hg | 5.094 | 1 | 0.0070 | 0.0227 | 0.0445 | 0.0664 | 0.0995 | 0.1326 | 24% |

Where a shell is narrow, a measurement sees its thermal σ² and the static variance of its lengths added together. By kind, and split at any gap of over 0.2 Å, these are:

| Pair | Contacts in the primitive cell | Mean length (Å) | Static variance (Å²) | Thermal σ² at 20 K (Å²) | At 300 K | Range of lengths (Å) | Range of σ² at 300 K |
| --- | --- | --- | --- | --- | --- | --- | --- |
| S–S | 11 | 2.070 | 0.0000 | 0.0021 | 0.0026 | 2.060 to 2.077 | 0.0025 to 0.0027 |
| K–S | 35 | 3.429 | 0.0807 | 0.0091 | 0.0544 | 3.074 to 3.951 | 0.0155 to 0.3310 |
| As–S | 36 | 2.257 | 0.0034 | 0.0021 | 0.0033 | 2.151 to 2.333 | 0.0023 to 0.0044 |
| Rb–S | 36 | 3.560 | 0.0463 | 0.0074 | 0.0469 | 3.229 to 4.128 | 0.0212 to 0.1141 |
| Ag–S from 2.48 Å | 7 | 2.624 | 0.0203 | 0.0061 | 0.0436 | 2.484 to 2.891 | 0.0077 to 0.2070 |
| Ag–S from 3.19 Å | 2 | 3.232 | 0.0016 | 0.0115 | 0.1093 | 3.193 to 3.272 | 0.0451 to 0.1736 |
| Hg–S from 2.39 Å | 6 | 2.493 | 0.0047 | 0.0026 | 0.0078 | 2.388 to 2.603 | 0.0036 to 0.0135 |
| Hg–S from 3.01 Å | 1 | 3.007 | 0.0000 | 0.0055 | 0.0308 | 3.007 to 3.007 | 0.0308 to 0.0308 |
| K–As | 1 | 3.455 | 0.0000 | 0.0059 | 0.0277 | 3.455 to 3.455 | 0.0277 to 0.0277 |
| K–Ag | 1 | 3.456 | 0.0000 | 0.0067 | 0.0382 | 3.456 to 3.456 | 0.0382 to 0.0382 |
| Ag–As | 1 | 2.978 | 0.0000 | 0.0046 | 0.0315 | 2.978 to 2.978 | 0.0315 to 0.0315 |
| Rb–Ag from 3.92 Å | 1 | 3.921 | 0.0000 | 0.0096 | 0.0949 | 3.921 to 3.921 | 0.0949 to 0.0949 |
| Rb–Ag from 4.26 Å | 1 | 4.265 | 0.0000 | 0.0068 | 0.0561 | 4.265 to 4.265 | 0.0561 to 0.0561 |
| Rb–Ag from 5.14 Å | 1 | 5.145 | 0.0000 | 0.0079 | 0.0707 | 5.145 to 5.145 | 0.0707 to 0.0707 |
| Rb–Hg from 3.99 Å | 1 | 3.991 | 0.0000 | 0.0067 | 0.0594 | 3.991 to 3.991 | 0.0594 to 0.0594 |
| Rb–Hg from 4.26 Å | 1 | 4.265 | 0.0000 | 0.0060 | 0.0523 | 4.265 to 4.265 | 0.0523 to 0.0523 |
| Rb–Hg from 4.61 Å | 1 | 4.613 | 0.0000 | 0.0067 | 0.0626 | 4.613 to 4.613 | 0.0626 to 0.0626 |
| Rb–Hg from 5.02 Å | 2 | 5.056 | 0.0014 | 0.0068 | 0.0636 | 5.019 to 5.094 | 0.0607 to 0.0664 |

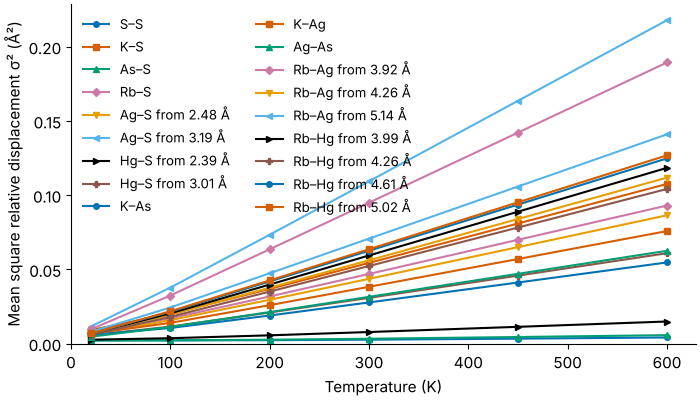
The mean σ² of each kind of near contact in S37. A stiff bond has a small value that rises slowly.

#### Pair distribution

Every pair within 13.5 Å adds a Gaussian of variance σ² at its distance. With ρᵢⱼ(r) the pairs of two elements per Å and per atom, each counted from both of its atoms, ρ the atoms per Å³ and w an element's weight, G(r) = Σ wᵢ·wⱼ·ρᵢⱼ(r)/(⟨w⟩²·r) − 4πr·ρ. Here ρ = 1/26.311. For X-rays w is taken as the atomic number, and for neutrons it is the natural element's scattering length in pymatgen's table. At 300 K, in 1/Å²:

| r (Å) | X-rays | neutrons |
| --- | --- | --- |
| 1.20 | −0.57 | −0.57 |
| 1.30 | −0.62 | −0.62 |
| 1.40 | −0.67 | −0.67 |
| 1.50 | −0.72 | −0.72 |
| 1.60 | −0.76 | −0.76 |
| 1.70 | −0.81 | −0.81 |
| 1.80 | −0.86 | −0.86 |
| 1.90 | −0.90 | −0.90 |
| 2.00 | −0.70 | −0.71 |
| 2.10 | −0.04 | −0.02 |
| 2.20 | 0.76 | 0.91 |
| 2.30 | 1.14 | 1.30 |
| 2.40 | 0.09 | 0.00 |
| 2.50 | −0.23 | −0.41 |
| 2.60 | −0.64 | −0.77 |
| 2.70 | −0.98 | −1.05 |
| 2.80 | −1.09 | −1.13 |
| 2.90 | −1.00 | −1.04 |
| 3.00 | −0.76 | −0.79 |
| 3.10 | −0.37 | −0.37 |
| 3.20 | 0.16 | 0.18 |
| 3.30 | 0.67 | 0.70 |
| 3.40 | 0.89 | 0.90 |
| 3.50 | 0.72 | 0.70 |
| 3.60 | 0.50 | 0.45 |
| 3.70 | 0.57 | 0.49 |
| 3.80 | 0.82 | 0.75 |
| 3.90 | 1.01 | 0.96 |
| 4.00 | 1.02 | 1.03 |
| 4.10 | 0.83 | 0.88 |
| 4.20 | 0.48 | 0.53 |
| 4.30 | 0.14 | 0.17 |
| 4.40 | −0.14 | −0.13 |
| 4.50 | −0.37 | −0.36 |
| 4.60 | −0.54 | −0.53 |
| 4.70 | −0.63 | −0.62 |
| 4.80 | −0.66 | −0.64 |
| 4.90 | −0.62 | −0.60 |
| 5.00 | −0.51 | −0.50 |
| 5.10 | −0.44 | −0.42 |
| 5.20 | −0.44 | −0.41 |
| 5.30 | −0.38 | −0.33 |
| 5.40 | −0.25 | −0.20 |
| 5.50 | −0.14 | −0.08 |
| 5.60 | −0.02 | 0.03 |
| 5.70 | 0.10 | 0.15 |
| 5.80 | 0.19 | 0.24 |
| 5.90 | 0.22 | 0.26 |
| 6.00 | 0.17 | 0.20 |
| 6.10 | 0.08 | 0.10 |
| 6.20 | −0.01 | −0.01 |
| 6.30 | −0.09 | −0.10 |
| 6.40 | −0.11 | −0.14 |
| 6.50 | −0.07 | −0.11 |
| 6.60 | 0.03 | −0.01 |
| 6.70 | 0.18 | 0.14 |
| 6.80 | 0.31 | 0.28 |
| 6.90 | 0.35 | 0.33 |
| 7.00 | 0.31 | 0.30 |
| 7.10 | 0.22 | 0.21 |
| 7.20 | 0.13 | 0.13 |
| 7.30 | 0.08 | 0.07 |
| 7.40 | 0.07 | 0.05 |
| 7.50 | 0.09 | 0.04 |
| 7.60 | 0.09 | 0.04 |
| 7.70 | 0.08 | 0.01 |
| 7.80 | 0.05 | −0.03 |
| 7.90 | 0.00 | −0.06 |
| 8.00 | −0.02 | −0.08 |

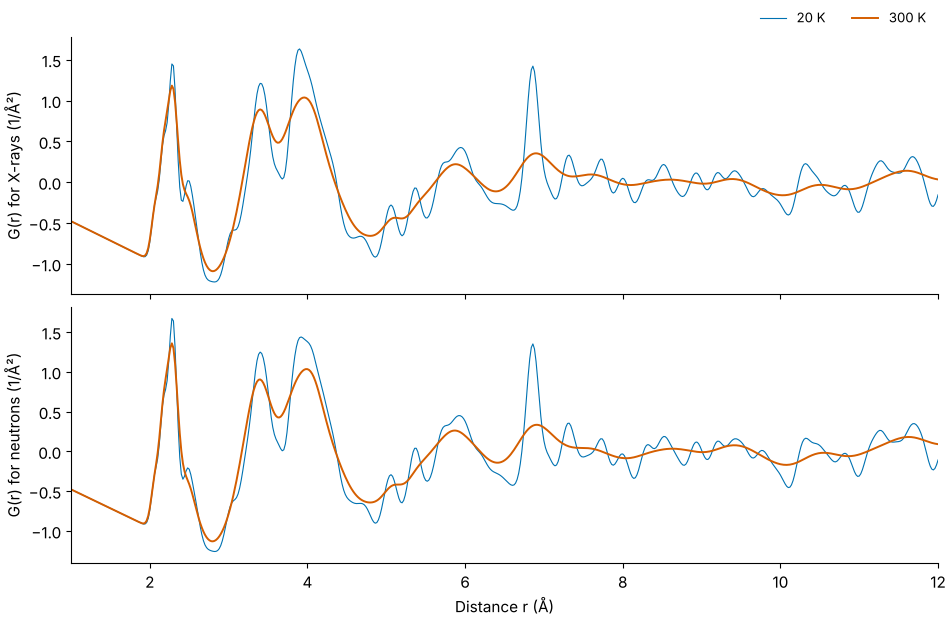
The reduced pair distribution function of S37 at 20 and 300 K, weighted for X-rays and for neutrons. The peaks' widths come from harmonic vibration alone, with no instrument's blur.

#### Kinetic energies and isotopes

An atom's kinetic energy K is half of its share of every mode's energy, and its mean force constant is its mass times its mean square angular frequency. K exceeds the classical 3kT/2 by an amount that, when hot, goes as the force constant over the mass, so among one element's sites the stiffest draws the heavy isotopes most. Modes too soft to count elsewhere are given their classical energy here. For a nominal isotope one unit heavier than the element's mean mass m, whether or not it has one, ln β = (K/kT − 3/2)/(m + 1), to first order in the mass. For the first site below at 300 K that is (43.658/25.852 − 1.5)/(32.06 + 1) = 5.71×10⁻³. Between two phases at equilibrium the difference of their 1000 ln β is the vibrational part of the fractionation, per thousand. In the heaviest elements the nucleus's size matters more.

| Element | Atoms | Nearest neighbour (Å) | K at 20 K (meV) | K at 300 K | K at 600 K | Force constant (N/m) | 1000 ln β at 300 K | At 600 K |
| --- | --- | --- | --- | --- | --- | --- | --- | --- |
| S | 1 | 2.207 | 21.985 | 43.658 | 80.072 | 129 | 5.71 | 1.47 |
| S | 1 | 2.157 | 19.206 | 43.044 | 79.771 | 114 | 4.99 | 1.30 |
| S | 1 | 2.075 | 22.802 | 44.483 | 80.534 | 154 | 6.68 | 1.74 |
| S | 1 | 2.074 | 22.791 | 44.548 | 80.570 | 156 | 6.75 | 1.76 |
| S | 1 | 2.151 | 18.907 | 43.011 | 79.757 | 113 | 4.95 | 1.29 |
| S | 1 | 2.162 | 20.915 | 43.635 | 80.079 | 130 | 5.68 | 1.48 |
| S | 1 | 2.067 | 22.207 | 44.271 | 80.424 | 148 | 6.43 | 1.68 |
| S | 1 | 2.067 | 23.338 | 44.809 | 80.712 | 163 | 7.06 | 1.85 |
| S | 1 | 2.074 | 21.588 | 44.075 | 80.321 | 143 | 6.20 | 1.62 |
| S | 1 | 2.077 | 22.769 | 44.432 | 80.507 | 152 | 6.62 | 1.73 |
| S | 1 | 2.075 | 23.121 | 44.727 | 80.666 | 161 | 6.96 | 1.82 |
| S | 1 | 2.077 | 22.597 | 44.560 | 80.580 | 156 | 6.77 | 1.77 |
| S | 1 | 2.204 | 22.070 | 43.885 | 80.195 | 136 | 5.98 | 1.54 |
| S | 1 | 2.171 | 19.038 | 42.929 | 79.709 | 111 | 4.86 | 1.26 |
| S | 1 | 2.072 | 22.506 | 44.538 | 80.567 | 156 | 6.74 | 1.76 |
| S | 1 | 2.071 | 23.316 | 44.703 | 80.650 | 160 | 6.93 | 1.81 |
| S | 1 | 2.191 | 20.984 | 43.631 | 80.067 | 129 | 5.68 | 1.47 |
| S | 1 | 2.226 | 20.586 | 43.224 | 79.846 | 118 | 5.20 | 1.34 |
| S | 1 | 2.071 | 22.986 | 44.711 | 80.660 | 160 | 6.94 | 1.82 |
| S | 1 | 2.071 | 22.051 | 44.510 | 80.557 | 155 | 6.71 | 1.76 |
| S | 1 | 2.071 | 22.807 | 44.532 | 80.563 | 155 | 6.73 | 1.76 |
| S | 1 | 2.333 | 21.939 | 43.276 | 79.855 | 118 | 5.26 | 1.35 |
| S | 1 | 2.072 | 22.887 | 44.688 | 80.647 | 160 | 6.92 | 1.81 |
| S | 1 | 2.271 | 22.315 | 43.904 | 80.198 | 136 | 6.00 | 1.55 |
| S | 1 | 2.187 | 20.184 | 43.348 | 79.924 | 122 | 5.35 | 1.39 |
| S | 1 | 2.163 | 18.214 | 43.032 | 79.775 | 114 | 4.98 | 1.30 |
| S | 1 | 2.068 | 23.305 | 44.785 | 80.696 | 162 | 7.03 | 1.84 |
| S | 1 | 2.067 | 23.278 | 44.901 | 80.762 | 166 | 7.16 | 1.88 |
| S | 1 | 2.172 | 19.472 | 43.062 | 79.777 | 114 | 5.01 | 1.30 |
| S | 1 | 2.166 | 19.909 | 43.216 | 79.857 | 118 | 5.19 | 1.35 |
| S | 1 | 2.060 | 23.658 | 44.854 | 80.734 | 164 | 7.11 | 1.86 |
| S | 1 | 2.060 | 20.821 | 44.151 | 80.374 | 146 | 6.29 | 1.65 |
| S | 1 | 2.067 | 22.896 | 44.643 | 80.623 | 158 | 6.86 | 1.79 |
| S | 1 | 2.071 | 22.902 | 44.638 | 80.618 | 158 | 6.86 | 1.79 |
| S | 1 | 2.068 | 22.864 | 44.596 | 80.596 | 157 | 6.81 | 1.78 |
| S | 1 | 2.071 | 22.261 | 44.342 | 80.462 | 150 | 6.51 | 1.70 |
| K | 1 | 3.119 | 10.330 | 39.837 | 78.089 | 33 | 1.02 | 0.26 |
| K | 1 | 3.085 | 9.885 | 39.762 | 78.052 | 31 | 0.95 | 0.24 |
| K | 1 | 3.074 | 9.237 | 39.664 | 78.002 | 28 | 0.85 | 0.22 |
| K | 1 | 3.148 | 10.241 | 39.780 | 78.060 | 31 | 0.97 | 0.24 |
| As | 1 | 2.157 | 16.192 | 42.235 | 79.345 | 215 | 1.76 | 0.46 |
| As | 1 | 2.162 | 15.885 | 42.124 | 79.289 | 208 | 1.70 | 0.44 |
| As | 1 | 2.151 | 16.652 | 42.338 | 79.399 | 222 | 1.81 | 0.47 |
| As | 1 | 2.207 | 16.155 | 42.088 | 79.264 | 205 | 1.69 | 0.44 |
| As | 1 | 2.171 | 16.018 | 42.175 | 79.314 | 211 | 1.73 | 0.45 |
| As | 1 | 2.226 | 15.365 | 41.806 | 79.116 | 187 | 1.54 | 0.40 |
| As | 1 | 2.191 | 17.392 | 42.570 | 79.519 | 236 | 1.93 | 0.50 |
| As | 1 | 2.204 | 16.474 | 42.284 | 79.370 | 218 | 1.79 | 0.46 |
| As | 1 | 2.163 | 15.790 | 42.127 | 79.291 | 209 | 1.71 | 0.44 |
| As | 1 | 2.166 | 16.166 | 42.157 | 79.303 | 210 | 1.72 | 0.45 |
| As | 1 | 2.172 | 16.236 | 42.168 | 79.308 | 211 | 1.73 | 0.45 |
| As | 1 | 2.187 | 16.064 | 42.154 | 79.302 | 210 | 1.72 | 0.44 |
| Rb | 1 | 3.332 | 5.966 | 39.106 | 77.721 | 22 | 0.15 | 0.04 |
| Rb | 1 | 3.349 | 6.459 | 39.165 | 77.750 | 26 | 0.17 | 0.04 |
| Rb | 1 | 3.352 | 5.621 | 39.066 | 77.700 | 20 | 0.13 | 0.03 |
| Rb | 1 | 3.229 | 6.506 | 39.181 | 77.758 | 27 | 0.18 | 0.05 |
| Ag | 1 | 2.524 | 6.007 | 39.226 | 77.782 | 39 | 0.16 | 0.04 |
| Ag | 1 | 2.484 | 6.877 | 39.388 | 77.864 | 53 | 0.22 | 0.05 |
| Hg | 1 | 2.462 | 5.855 | 39.278 | 77.809 | 81 | 0.10 | 0.02 |
| Hg | 1 | 2.388 | 6.430 | 39.387 | 77.866 | 99 | 0.12 | 0.03 |

### Limits

As a test, six supercells were drawn from the harmonic phonons' own distribution of displacements, with zero-point motion. This is the rms force that the harmonic constants miss in them, as a share of the whole, at the first of 100, 300 and 600 K where it passes 40%. The test's supercell is smaller than the phonons', and has harmonic constants of its own. A large share need not shift an element's mean frequency much.

| T (K) | All atoms of S37 | S | K | As | Rb | Ag | Hg |
| --- | --- | --- | --- | --- | --- | --- | --- |
| 100 | 18% | 18% | 24% | 17% | 24% | 44% | 24% |
| 300 | 41% | 38% | 44% | 29% | 50% | 91% | 56% |

The motion is harmonic, so the peaks are symmetric. These values have no error bar of their own. In S37 41% of the rms force at 300 K isn't harmonic, so its values at that temperature and above are rough. For Ag in S37 44% of the rms force isn't harmonic at 100 K, so that element's motion is rough from there. No separate long-range electric term is added to the phonons, so the splitting of longitudinal from transverse optical modes is missing at Γ and rough near it. The Rb–S shell has no clear end, as the next distance after 4.128 Å is 4.299 Å. Neutrons are strongly absorbed by natural Hg, and that absorption is left out.

## Optical properties of K2Rb2AgHgAs6S18 in polymorph S37

It is one ordered structure, in space group P1.

#### Set-up

The cell has 60 atoms, and these vectors in Å, which fix the axes x, y and z and all fractional coordinates: a₁ = (6.9539, 0.0088, 0.0073); a₂ = (-2.0715, 14.7830, -0.0221); a₃ = (-0.8564, -1.3962, 15.5744). The ground state is that of r²SCAN+rVV10 in VASP, at 600 eV on a 3×1×1 mesh, with 546 valence electrons.

```
       N       E                     dE             d eps       ncg     rms          rms(c)
DAV:   1    -0.711150404991E+03   -0.71115E+03   -0.16148E+01  1832   0.231E+01    0.648E+00
DAV:   2    -0.710811031025E+03    0.33937E+00   -0.40314E+00  1936   0.120E+01    0.189E+01
DAV:   3    -0.710827594641E+03   -0.16564E-01   -0.54120E-01  2120   0.188E+00    0.159E+01
DAV:   4    -0.710818177854E+03    0.94168E-02   -0.70810E-02  2544   0.829E-01    0.632E+00
DAV:   5    -0.710734908024E+03    0.83270E-01   -0.26427E-01  2104   0.492E+00    0.259E+00
DAV:   6    -0.710755137638E+03   -0.20230E-01   -0.22382E-01  1952   0.974E-01    0.205E+00
DAV:   7    -0.710753663379E+03    0.14743E-02   -0.20431E-02  2352   0.825E-01    0.244E+00
DAV:   8    -0.710754461778E+03   -0.79840E-03   -0.45813E-03  2176   0.313E-01    0.193E+00
DAV:   9    -0.710754558317E+03   -0.96538E-04   -0.13545E-03  2320   0.110E-01    0.836E-01
DAV:  10    -0.710754375209E+03    0.18311E-03   -0.31624E-04  2056   0.667E-02    0.666E-01
DAV:  11    -0.710754132290E+03    0.24292E-03   -0.23200E-04  1728   0.788E-02    0.356E-01
DAV:  12    -0.710754057414E+03    0.74876E-04   -0.16449E-04  1312   0.428E-02    0.301E-01
DAV:  13    -0.710753939459E+03    0.11795E-03   -0.83644E-05  1176   0.542E-02    0.226E-01
DAV:  14    -0.710753774828E+03    0.16463E-03   -0.46422E-04  1808   0.143E-01    0.524E-02
DAV:  15    -0.710753805191E+03   -0.30363E-04   -0.25868E-04  1296   0.356E-02    0.586E-02
DAV:  16    -0.710753806894E+03   -0.17026E-05   -0.74508E-06   712   0.143E-02
   1 F= -.71075381E+03 E0= -.71075381E+03  d E =-.183478E-14
```

Its density was then held while many empty bands were found on other meshes. ε₂ is the sum of the squared dipoles of all the vertical transitions at each energy, broadened by Gaussians of 0.1 eV, since tetrahedra need too much memory in so large a cell. This treats electrons and holes as independent, so it has no excitons, no local fields and no transitions that need a phonon. These are the optical run's main settings.

```
ENCUT = 600
NBANDS = 709
ISMEAR = 0
SIGMA = 0.1
METAGGA = R2SCAN
LUSE_VDW = True
BPARAM = 11.95
CPARAM = 0.0093
ICHARG = 11
LOPTICS = True
OMEGAMAX = 120
NEDOS = 12001
CSHIFT = 1e-06
```

#### Convergence

On the 2×1×1 mesh VASP's real part begins with the static tensor:

```
  frequency dependent      REAL DIELECTRIC FUNCTION (independent particle, no local field effects) density-density
     E(ev)        X           Y           Z
    0.000000    6.059306    6.037600    6.156579
```

On the 3×2×2 mesh VASP's real part begins with the static tensor:

```
  frequency dependent      REAL DIELECTRIC FUNCTION (independent particle, no local field effects) density-density
     E(ev)        X           Y           Z
    0.000000    5.960746    5.994936    6.146619
```

| Mesh | Distinct points | Bands | Complete to (eV) | Least direct gap (eV) | ε₁(0) along x | Along y | Along z | Mean |
| --- | --- | --- | --- | --- | --- | --- | --- | --- |
| 2×1×1 | 2 | 720 | 21.73 | 1.722 | 6.058 | 6.036 | 6.156 | 6.083 |
| 3×2×2 | 8 | 720 | 21.73 | 1.696 | 5.959 | 5.994 | 6.145 | 6.033 |

A run is complete up to its top band's lowest level, measured from the valence top. VASP rounds the number of bands up to suit its processors, so two meshes can have unlike numbers. The finer mesh is the one used from here on. As a check, the static limit was also summed directly from the dipoles at the mesh's points, as ε = 1 + (8π e²/V) Σ w r²/ΔE, where r² is the squared dipole as a mean over x, y and z, with e² = 14.400 eV Å, V = 1601.22 Å³ and w each point's weight with its spins. That gives 6.033, against 6.034 from VASP. Up to 19 eV, where both runs are complete, this sum is 5.986 on the coarser mesh and 5.936 on the finer. The table shows how this sum and the oscillator strengths build up with the transitions' energy.

| Up to (eV) | ε₁(0) so far | Electrons' worth of strength |
| --- | --- | --- |
| 2 | 1.014 | 0.06 |
| 3 | 1.435 | 3.55 |
| 4 | 2.412 | 17.50 |
| 5 | 3.238 | 36.82 |
| 6 | 3.812 | 56.75 |
| 7 | 4.291 | 80.31 |
| 8 | 4.737 | 109.42 |
| 9 | 5.148 | 143.77 |
| 10 | 5.393 | 169.32 |
| 12 | 5.661 | 206.29 |
| 14 | 5.797 | 232.57 |
| 16 | 5.862 | 249.26 |
| 18 | 5.913 | 266.46 |
| 20 | 5.956 | 284.26 |
| 22 | 5.989 | 300.95 |
| 24 | 6.011 | 314.26 |
| 26 | 6.021 | 321.54 |
| 28 | 6.026 | 325.75 |
| 30 | 6.028 | 328.21 |
| all | 6.033 | 338.42 |

A complete set of bands would give about the cell's 546 electrons, so 208 are missing, all in transitions above 21.73 eV. One electron's strength at the energy ΔE adds (4π e² ħ²/mV)/ΔE² = 0.86 eV²/ΔE² to the static permittivity. So the permittivity here is too low, by at most 208 × 0.86/21.73² = 0.38, and by less as far as those transitions lie higher.

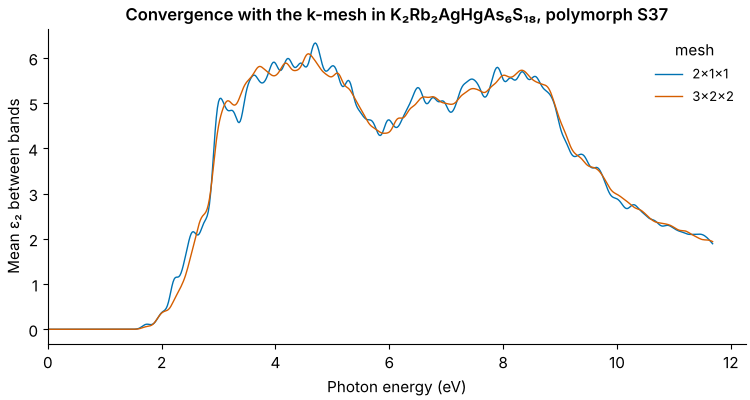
The mean ε₂ of transitions between bands on each k-mesh, as calculated, with no shift and no further smoothing.

#### The gap

The band edges were sought on the finer mesh and in a further run at the held density, at Γ and at the band edges' own points. These are VASP's levels in eV round the gap, where the edges and the least direct gap lie.

```
 k-point     1 :       0.0000    0.0000    0.5000
  band No.  band energies     occupation
    272       2.0818      2.00000
    273       2.2126      2.00000
    274       3.9088      0.00000
    275       4.4513      0.00000
 k-point     2 :       0.0000    0.0000    0.0000
  band No.  band energies     occupation
    272       2.1299      2.00000
    273       2.1741      2.00000
    274       3.8963      0.00000
    275       4.3818      0.00000
```

So r²SCAN+rVV10 has the valence top at (0, 0, 0.5) and the conduction bottom at Γ, and its gap is 3.8963 − 2.2126 = 1.684 eV. The least direct gap is 1.696 eV, at (0, 0, 0.5).

A semilocal functional tends to make gaps too narrow, so the levels were calculated again in the hybrid HSE06. A gap needs fewer k-points than a spectrum does. It was run at 500 eV on a 3×1×1 mesh, with the band edges' own points added at no weight where the mesh lacks them. r²SCAN was run first with the same settings and no rVV10, to give the starting orbitals and a gap to compare with.

```
 k-point     3 :       0.0000    0.0000    0.5000
  band No.  band energies     occupation
    272       2.0995      2.00000
    273       2.2309      2.00000
    274       3.9378      0.00000
    275       4.4879      0.00000
 k-point     1 :       0.0000    0.0000    0.0000
  band No.  band energies     occupation
    272       2.1474      2.00000
    273       2.1929      2.00000
    274       3.9262      0.00000
    275       4.4258      0.00000
```

Its gap is 3.9262 − 2.2309 = 1.695 eV, and its least direct gap among these few points 1.707 eV. The hybrid then took these settings and cycles.

```
ENCUT = 500
NBANDS = 320
GGA = PE
LHFCALC = True
HFSCREEN = 0.20787
PRECFOCK = Fast
```

```
       N       E                     dE             d eps       ncg     rms          rms(c)
DAV:   1    -0.305128761495E+03   -0.30513E+03   -0.19709E+01  2416   0.161E+01    0.845E+00
DAV:   2    -0.305282295620E+03   -0.15353E+00   -0.11758E+00  2736   0.306E+00    0.927E+00
DAV:   3    -0.305254419988E+03    0.27876E-01   -0.10678E-01  3152   0.124E+00    0.729E+00
DAV:   4    -0.305235497107E+03    0.18923E-01   -0.35004E-02  2624   0.652E-01    0.594E+00
DAV:   5    -0.305226844559E+03    0.86525E-02   -0.79559E-03  2000   0.356E-01    0.438E+00
DAV:   6    -0.305221929966E+03    0.49146E-02   -0.24353E-03  1488   0.207E-01    0.324E+00
DAV:   7    -0.305219155703E+03    0.27743E-02   -0.12905E-03  1200   0.171E-01    0.241E+00
DAV:   8    -0.305217637376E+03    0.15183E-02   -0.97619E-04  1104   0.166E-01    0.180E+00
DAV:   9    -0.305216831138E+03    0.80624E-03   -0.87264E-04  1104   0.151E-01    0.134E+00
DAV:  10    -0.305216420352E+03    0.41079E-03   -0.68050E-04  1104   0.133E-01
   1 F= -.30521642E+03 E0= -.30521642E+03  d E =-.828014-102
```

These are its levels at every point that was run.

```
 k-point     1 :       0.0000    0.0000    0.0000
  band No.  band energies     occupation
    272       1.7744      2.00000
    273       1.8349      2.00000
    274       4.2122      0.00000
    275       4.7151      0.00000
 k-point     2 :       0.3333    0.0000    0.0000
  band No.  band energies     occupation
    272       1.6905      2.00000
    273       1.8195      2.00000
    274       4.4014      0.00000
    275       4.8080      0.00000
 k-point     3 :       0.0000    0.0000    0.5000
  band No.  band energies     occupation
    272       1.7372      2.00000
    273       1.8674      2.00000
    274       4.2255      0.00000
    275       4.7670      0.00000
```

The valence top lies at (0, 0, 0.5) and the conduction bottom at Γ, so the gap is 4.2122 − 1.8674 = 2.345 eV. Among these points the least direct gap is 2.358 eV, at (0, 0, 0.5). At the same settings the hybrid thus changes the gap by +0.650 eV. Those settings, with no rVV10, a lower cutoff and fewer points, take the gap from r²SCAN+rVV10's 1.684 to 1.695 eV, which no error bar here covers. Against the gap of the spectrum's own bands, HSE06's lies 2.3448 − 1.6837 = 0.6611 eV higher. Moving all their empty levels up by that puts their least direct gap at 1.696 + 0.661 = 2.36 eV.

For an error bar both were run again on a 2×1×1 mesh. First r²SCAN, then HSE06:

```
 k-point     3 :       0.0000    0.0000    0.5000
  band No.  band energies     occupation
    272       2.1002      2.00000
    273       2.2310      2.00000
    274       3.9405      0.00000
    275       4.4872      0.00000
 k-point     1 :       0.0000    0.0000    0.0000
  band No.  band energies     occupation
    272       2.1480      2.00000
    273       2.1931      2.00000
    274       3.9289      0.00000
    275       4.4257      0.00000
```

```
 k-point     3 :       0.0000    0.0000    0.5000
  band No.  band energies     occupation
    272       1.7373      2.00000
    273       1.8667      2.00000
    274       4.2312      0.00000
    275       4.7690      0.00000
 k-point     1 :       0.0000    0.0000    0.0000
  band No.  band energies     occupation
    272       1.7744      2.00000
    273       1.8343      2.00000
    274       4.2179      0.00000
    275       4.7172      0.00000
```

Here the gaps are 3.9289 − 2.2310 = 1.698 eV and 4.2179 − 1.8667 = 2.351 eV, so the hybrid's change is +0.653 eV. HSE06's gaps on the two meshes differ by |2.3448 − 2.3512| = 0.0064 eV.

Heavy atoms' orbitals make up part of the band edges, so r²SCAN was also run with spinors and spin–orbit coupling, self-consistently on a 2×1×1 mesh with the band edges' own points added. These are the edges without the coupling, and then with it, where each level holds one electron.

```
 k-point     3 :       0.0000    0.0000    0.5000
  band No.  band energies     occupation
    272       1.9748      2.00000
    273       2.1057      2.00000
    274       3.8152      0.00000
    275       4.3621      0.00000
 k-point     1 :       0.0000    0.0000    0.0000
  band No.  band energies     occupation
    272       2.0223      2.00000
    273       2.0682      2.00000
    274       3.8036      0.00000
    275       4.3003      0.00000
```

```
 k-point     3 :       0.0000    0.0000    0.5000
  band No.  band energies     occupation
    543       1.9791      1.00000
    544       1.9791      1.00000
    545       2.1091      1.00000
    546       2.1091      1.00000
    547       3.8101      0.00000
    548       3.8101      0.00000
    549       4.3569      0.00000
    550       4.3569      0.00000
 k-point     1 :       0.0000    0.0000    0.0000
  band No.  band energies     occupation
    543       2.0261      1.00000
    544       2.0261      1.00000
    545       2.0717      1.00000
    546       2.0717      1.00000
    547       3.7985      0.00000
    548       3.7985      0.00000
    549       4.2973      0.00000
    550       4.2973      0.00000
```

The gap goes from 3.8036 − 2.1057 = 1.698 eV to 3.7985 − 2.1091 = 1.689 eV, a change of -0.008 eV. Added to HSE06's gap, that gives 2.34 eV. The spectrum below leaves the coupling out.

#### Which transitions are allowed

A transition's oscillator strength along an axis is f = ΔE |r|² / (ħ²/2m), with r the dipole between its two states, read from VASP's file WAVEDER. It is added up over degenerate levels, for one spin. ħ²/2m is 3.810 eV Å². Here and below, physical constants are CODATA's. V1 is the highest filled band and C1 the lowest empty one. Here a transition counts as allowed if f reaches 0.05 along some axis, as forbidden if it stays under 0.001, and as weak in between. These are the lowest at the points of the further run, among those from at most the 11 highest filled bands to at most the 7 lowest empty ones, with r²SCAN+rVV10's own energies.

At (0, 0, 0.5):

| ΔE (eV) | From | To | r² along x, y, z (Å²) | f along x | f along y | f along z | Kind |
| --- | --- | --- | --- | --- | --- | --- | --- |
| 1.696 | V1 (S p 58%, Ag d 19% and As p 13%) | C1 (S p 28%, Hg s 27% and As p 23%) | 0.0003, 0.0504, 0.0124 | 0.0001 | 0.0225 | 0.0055 | weak |
| 1.827 | V2 (S p 57%, Ag d 17% and As p 14%) | C1 (S p 28%, Hg s 27% and As p 23%) | 0.0000, 0.0411, 0.0077 | 0.0000 | 0.0197 | 0.0037 | weak |
| 1.947 | V3 (S p 72% and As p 16%) | C1 (S p 28%, Hg s 27% and As p 23%) | 0.0021, 0.0007, 0.0394 | 0.0011 | 0.0003 | 0.0201 | weak |
| 1.958 | V4 (S p 64%, As p 16% and Ag d 11%) | C1 (S p 28%, Hg s 27% and As p 23%) | 0.0177, 0.0247, 0.0913 | 0.0091 | 0.0127 | 0.0469 | weak |
| 1.981 | V5 (S p 67% and As p 13%) | C1 (S p 28%, Hg s 27% and As p 23%) | 0.0130, 0.0750, 0.0616 | 0.0067 | 0.0390 | 0.0321 | weak |
| 2.007 | V6 (S p 63%, Ag d 15% and As p 11%) | C1 (S p 28%, Hg s 27% and As p 23%) | 0.0192, 0.0440, 0.0336 | 0.0101 | 0.0232 | 0.0177 | weak |
| 2.034 | V7 (S p 76% and As p 12%) | C1 (S p 28%, Hg s 27% and As p 23%) | 0.0204, 0.0516, 0.0433 | 0.0109 | 0.0275 | 0.0231 | weak |
| 2.084 | V8 (S p 69% and As p 12%) | C1 (S p 28%, Hg s 27% and As p 23%) | 0.1242, 0.0183, 0.0155 | 0.0679 | 0.0100 | 0.0085 | allowed |
| 2.125 | V9 (S p 71% and As p 11%) | C1 (S p 28%, Hg s 27% and As p 23%) | 0.0141, 0.0461, 0.0246 | 0.0079 | 0.0257 | 0.0137 | weak |
| 2.143 | V10 (S p 67%, As p 12% and Ag d 11%) | C1 (S p 28%, Hg s 27% and As p 23%) | 0.0036, 0.0030, 0.0354 | 0.0020 | 0.0017 | 0.0199 | weak |
| 2.223 | V11 (S p 65%, Ag d 12% and As p 11%) | C1 (S p 28%, Hg s 27% and As p 23%) | 0.1295, 0.0038, 0.0003 | 0.0756 | 0.0022 | 0.0002 | allowed |
| 2.239 | V1 (S p 58%, Ag d 19% and As p 13%) | C2 (As p 47% and S p 26%) | 0.0071, 0.0014, 0.0005 | 0.0042 | 0.0008 | 0.0003 | weak |

At Γ:

| ΔE (eV) | From | To | r² along x, y, z (Å²) | f along x | f along y | f along z | Kind |
| --- | --- | --- | --- | --- | --- | --- | --- |
| 1.722 | V1 (S p 60%, As p 16% and Ag d 14%) | C1 (S p 27%, Hg s 26% and As p 23%) | 0.0001, 0.1042, 0.0020 | 0.0000 | 0.0471 | 0.0009 | weak |
| 1.766 | V2 (S p 56%, Ag d 22% and As p 11%) | C1 (S p 27%, Hg s 26% and As p 23%) | 0.0001, 0.0344, 0.0246 | 0.0001 | 0.0159 | 0.0114 | weak |
| 1.909 | V3 (S p 65%, As p 14% and Ag d 13%) | C1 (S p 27%, Hg s 26% and As p 23%) | 0.0182, 0.0203, 0.0291 | 0.0091 | 0.0102 | 0.0146 | weak |
| 1.942 | V4 (S p 70% and As p 15%) | C1 (S p 27%, Hg s 26% and As p 23%) | 0.0182, 0.0017, 0.0349 | 0.0093 | 0.0009 | 0.0178 | weak |
| 1.972 | V5 (S p 68% and As p 15%) | C1 (S p 27%, Hg s 26% and As p 23%) | 0.0824, 0.0172, 0.0020 | 0.0427 | 0.0089 | 0.0010 | weak |
| 2.019 | V6 (S p 73% and As p 11%) | C1 (S p 27%, Hg s 26% and As p 23%) | 0.0154, 0.0426, 0.0061 | 0.0082 | 0.0226 | 0.0032 | weak |
| 2.064 | V7 (S p 74% and As p 11%) | C1 (S p 27%, Hg s 26% and As p 23%) | 0.0037, 0.0439, 0.0525 | 0.0020 | 0.0238 | 0.0284 | weak |
| 2.082 | V8 (S p 74% and As p 11%) | C1 (S p 27%, Hg s 26% and As p 23%) | 0.0044, 0.0148, 0.0016 | 0.0024 | 0.0081 | 0.0009 | weak |
| 2.107 | V9 (S p 64% and As p 16%) | C1 (S p 27%, Hg s 26% and As p 23%) | 0.0693, 0.0008, 0.0004 | 0.0383 | 0.0005 | 0.0002 | weak |
| 2.174 | V10 (S p 61%, Ag d 17% and As p 11%) | C1 (S p 27%, Hg s 26% and As p 23%) | 0.0855, 0.0011, 0.0181 | 0.0488 | 0.0006 | 0.0103 | weak |
| 2.206 | V11 (S p 64% and As p 14%) | C1 (S p 27%, Hg s 26% and As p 23%) | 0.0915, 0.0048, 0.0001 | 0.0530 | 0.0028 | 0.0001 | allowed |
| 2.208 | V1 (S p 60%, As p 16% and Ag d 14%) | C2 (As p 33%, S p 29% and S s 14%) | 0.2022, 0.2692, 0.1048 | 0.1172 | 0.1560 | 0.0607 | allowed |

The lowest transition, at (0, 0, 0.5), goes from S p 58%, Ag d 19% and As p 13% to S p 28%, Hg s 27% and As p 23%. It is weak, with f = 0.022 along y. The lowest allowed one at the points listed lies 0.388 eV higher, at (0, 0, 0.5).

#### The spectrum

These are rows of VASP's imaginary part, every 0.1 eV and then every 0.5, on the 3×2×2 mesh, from just under the gap, before any shift.

```
  frequency dependent IMAGINARY DIELECTRIC FUNCTION (independent particle, no local field effects) density-density
     E(ev)      X         Y         Z
    1.400000    0.000000    0.000006    0.000001
    1.500000    0.000099    0.001047    0.000105
    1.600000    0.003752    0.026038    0.002572
    1.700000    0.027115    0.108346    0.013457
    1.800000    0.063824    0.130128    0.041214
    1.900000    0.153029    0.243958    0.166168
    2.000000    0.318488    0.461347    0.271012
    2.100000    0.444887    0.503120    0.305108
    2.200000    0.676101    0.596890    0.536951
    2.300000    0.822900    0.817294    0.915701
    2.400000    1.026978    1.039947    1.291506
    2.500000    1.568740    1.507164    1.618886
    2.600000    2.258212    2.105690    1.806304
    2.700000    2.590279    2.667682    2.070765
    2.800000    3.026099    2.881089    2.080272
    2.900000    4.730591    3.581028    2.186032
    3.000000    6.042788    4.747507    2.709412
    3.100000    6.249708    5.404491    3.198213
    3.200000    6.090294    5.517342    3.452240
    3.300000    5.786199    5.433682    3.644557
    3.400000    6.285411    5.512820    3.908045
    3.500000    6.109999    5.924922    4.388532
    3.600000    6.029521    6.031802    4.801806
    3.700000    6.153274    6.127760    5.132381
    3.800000    5.880621    6.055567    5.285516
    3.900000    5.617141    6.189608    5.167638
    4.000000    5.458039    6.127935    5.282901
    4.100000    5.608746    5.962689    5.676283
    4.200000    5.728170    6.007430    5.960227
    4.300000    5.343321    5.899239    5.966062
    4.400000    5.324053    5.719367    6.184474
    4.500000    5.362290    5.885688    6.661234
    4.600000    5.245952    6.039061    6.903847
    4.700000    5.026648    5.865599    6.901950
    4.800000    4.864887    5.764437    6.667597
    4.900000    4.687000    5.712987    6.418674
    5.000000    4.432001    5.945729    6.324718
    5.100000    4.410864    6.199688    6.355489
    5.200000    4.383469    5.919621    6.072946
    5.300000    4.295967    5.539423    6.061361
    5.400000    4.108020    5.132790    6.018910
    5.500000    3.895390    4.865298    5.861095
    5.600000    3.843967    4.390651    5.692710
    5.700000    3.952725    3.982982    5.475563
    5.800000    3.874156    3.850011    5.421026
    5.900000    3.833512    3.738944    5.432551
    6.000000    3.760602    3.858807    5.481794
    6.100000    3.771055    3.967639    5.998969
    6.200000    3.767261    3.951505    6.263088
    6.300000    3.931570    4.080875    6.244679
    6.400000    4.268999    4.037823    6.429908
    6.500000    4.410991    4.067254    6.598866
    6.600000    4.443260    4.221861    6.803205
    6.700000    4.369712    4.271214    6.750553
    6.800000    4.394545    4.398241    6.542593
    6.900000    4.525194    4.362751    6.203013
    7.000000    4.629317    4.247045    6.093882
    7.100000    4.722655    4.281458    5.957611
    7.200000    4.782724    4.483066    5.947193
    7.300000    4.887886    4.471112    6.220744
    7.400000    5.056753    4.418884    6.378184
    7.500000    5.202625    4.541580    6.205395
    7.600000    5.311265    4.559516    5.933516
    7.700000    5.348639    4.442415    5.940475
    7.800000    5.383022    4.472121    6.256276
    7.900000    5.445000    4.649571    6.403148
    8.000000    5.577911    4.795091    6.493897
    8.100000    5.424650    4.887950    6.430283
    8.200000    5.397992    5.030182    6.424057
    8.300000    5.533626    5.069328    6.540943
    8.400000    5.497289    4.993185    6.536315
    8.500000    5.246352    4.822203    6.531370
    8.600000    4.885374    4.639417    6.831432
    8.700000    4.641218    4.503084    7.104148
    8.800000    4.596787    4.510585    6.888401
    8.900000    4.527664    4.382954    6.130101
    9.000000    4.254165    4.203353    5.403685
    9.100000    4.052922    4.122959    4.748533
    9.200000    3.978211    3.856038    4.175126
    9.300000    3.984542    3.659228    3.890915
    9.400000    3.817610    3.557302    3.829925
    9.500000    3.653638    3.516264    3.656397
    9.600000    3.667782    3.526938    3.506296
    9.700000    3.459515    3.548002    3.453257
    9.800000    3.238198    3.420323    3.203025
    9.900000    3.126021    3.222071    2.886842
   10.000000    3.062272    3.072898    2.800902
   10.100000    2.986268    2.995982    2.706443
   10.200000    2.920712    2.945892    2.544332
   10.300000    2.781215    2.855824    2.443923
   10.400000    2.669127    2.863863    2.397997
   10.500000    2.634488    2.721197    2.292869
   10.600000    2.557031    2.567138    2.181763
   10.700000    2.477687    2.543045    2.074379
   10.800000    2.441627    2.541969    2.052108
   10.900000    2.430409    2.449675    2.053272
   11.000000    2.348693    2.413205    1.993669
   11.100000    2.289597    2.355718    1.913469
   11.200000    2.295783    2.349174    1.884023
   11.300000    2.193941    2.340705    1.787200
   11.400000    2.122525    2.301470    1.690847
   11.500000    2.131039    2.166836    1.655054
   11.600000    2.130676    2.149499    1.637437
   12.000000    1.858595    1.997077    1.502241
   12.500000    1.650459    1.700809    1.268724
   13.000000    1.450050    1.479735    1.133052
   13.500000    1.255443    1.322900    0.987342
   14.000000    1.043189    1.142070    0.813821
   14.500000    0.899926    1.003812    0.699348
   15.000000    0.800834    0.862066    0.564266
   15.500000    0.694831    0.729230    0.461843
   16.000000    0.702683    0.690023    0.432832
   16.500000    0.736431    0.719314    0.444420
   17.000000    0.775039    0.773031    0.612346
   17.500000    0.821965    0.678005    0.608586
   18.000000    0.761158    0.697550    0.578503
   18.500000    0.685830    0.673433    0.560005
   19.000000    0.649675    0.693724    0.622318
   19.500000    0.615954    0.620888    0.562699
   20.000000    0.659427    0.629243    0.564135
   20.500000    0.592554    0.573412    0.524644
   21.000000    0.543414    0.552299    0.546412
   21.500000    0.503437    0.513224    0.491143
```

Every transition under 30 eV was moved up by the 0.661 eV that brings the gap to HSE06's, with its dipole kept, and ε₁ was found again. That takes the mean static permittivity from 6.03 to 5.46, with principal values from 5.38 to 5.59.

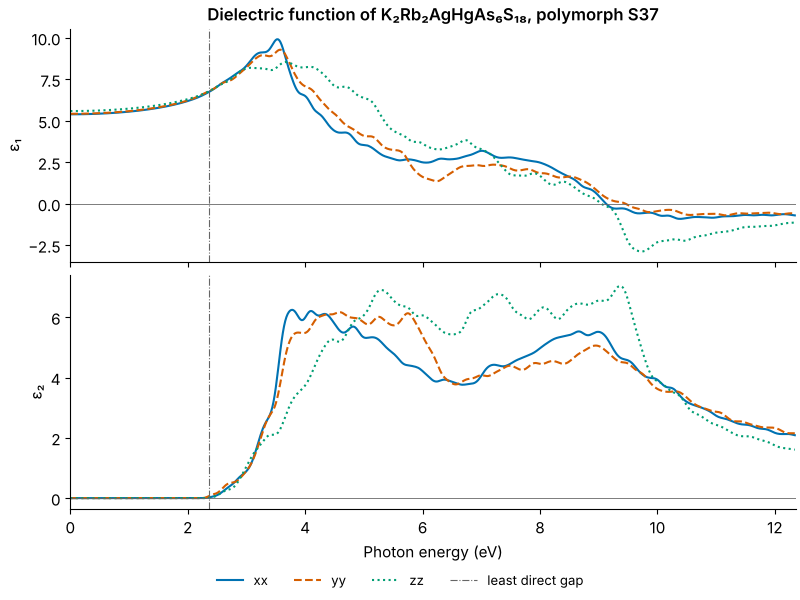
The real (top) and imaginary (bottom) diagonal parts of the dielectric tensor from independent transitions in r²SCAN+rVV10, moved up by 0.66 eV to HSE06's gap, smoothed by 0.05 eV.

The table gives the tensor that results, in the axes above, each value as a mean over 0.02 eV. The complex index is n + ik = √ε, the absorption coefficient is α = 4πk/λ, and the reflectance face on is |(√ε − 1)/(√ε + 1)|². In the table n, k and α are those of the mean of the tensor's diagonal, and R is the mean over its three principal polarisations.

| Energy (eV) | ε₁ xx | ε₁ yy | ε₁ zz | ε₁ xy | ε₁ xz | ε₁ yz | ε₂ xx | ε₂ yy | ε₂ zz | ε₂ xy | ε₂ xz | ε₂ yz | n | k | α (1/µm) | R (%) |
| --- | --- | --- | --- | --- | --- | --- | --- | --- | --- | --- | --- | --- | --- | --- | --- | --- |
| 0.0 | 5.39 | 5.42 | 5.58 | -0.01 | 0.01 | 0.03 | 0.00 | 0.00 | 0.00 | 0.00 | 0.00 | 0.00 | 2.338 | 0.000 | 0.00 | 16.1 |
| 0.5 | 5.43 | 5.46 | 5.62 | -0.01 | 0.01 | 0.03 | 0.00 | 0.00 | 0.00 | 0.00 | 0.00 | 0.00 | 2.346 | 0.000 | 0.00 | 16.2 |
| 1.0 | 5.55 | 5.58 | 5.73 | -0.01 | 0.01 | 0.03 | 0.00 | 0.00 | 0.00 | 0.00 | 0.00 | 0.00 | 2.371 | 0.000 | 0.00 | 16.5 |
| 1.4 | 5.72 | 5.75 | 5.89 | -0.01 | 0.01 | 0.03 | 0.00 | 0.00 | 0.00 | 0.00 | 0.00 | 0.00 | 2.406 | 0.000 | 0.00 | 17.0 |
| 1.5 | 5.78 | 5.81 | 5.94 | -0.02 | 0.01 | 0.03 | 0.00 | 0.00 | 0.00 | 0.00 | 0.00 | 0.00 | 2.417 | 0.000 | 0.00 | 17.2 |
| 1.6 | 5.84 | 5.87 | 6.00 | -0.02 | 0.01 | 0.03 | 0.00 | 0.00 | 0.00 | 0.00 | 0.00 | 0.00 | 2.430 | 0.000 | 0.00 | 17.4 |
| 1.7 | 5.91 | 5.95 | 6.06 | -0.02 | 0.01 | 0.03 | 0.00 | 0.00 | 0.00 | 0.00 | 0.00 | 0.00 | 2.444 | 0.000 | 0.00 | 17.6 |
| 1.8 | 5.99 | 6.03 | 6.13 | -0.02 | 0.01 | 0.02 | 0.00 | 0.00 | 0.00 | 0.00 | 0.00 | 0.00 | 2.460 | 0.000 | 0.00 | 17.8 |
| 1.9 | 6.08 | 6.12 | 6.21 | -0.02 | 0.01 | 0.02 | 0.00 | 0.00 | 0.00 | 0.00 | 0.00 | 0.00 | 2.478 | 0.000 | 0.00 | 18.1 |
| 2.0 | 6.19 | 6.22 | 6.30 | -0.02 | 0.01 | 0.02 | 0.00 | 0.00 | 0.00 | 0.00 | 0.00 | 0.00 | 2.498 | 0.000 | 0.00 | 18.3 |
| 2.1 | 6.31 | 6.35 | 6.40 | -0.02 | 0.01 | 0.02 | 0.00 | 0.00 | 0.00 | 0.00 | 0.00 | 0.00 | 2.520 | 0.000 | 0.00 | 18.7 |
| 2.2 | 6.45 | 6.50 | 6.52 | -0.02 | 0.01 | 0.01 | 0.00 | 0.00 | 0.00 | 0.00 | 0.00 | 0.00 | 2.548 | 0.000 | 0.00 | 19.0 |
| 2.3 | 6.62 | 6.69 | 6.67 | -0.02 | 0.01 | 0.01 | 0.00 | 0.00 | 0.00 | 0.00 | 0.00 | 0.00 | 2.580 | 0.000 | 0.00 | 19.5 |
| 2.4 | 6.81 | 6.84 | 6.84 | -0.03 | 0.02 | -0.01 | 0.04 | 0.12 | 0.02 | 0.03 | 0.00 | 0.02 | 2.613 | 0.012 | 0.28 | 19.9 |
| 2.5 | 7.05 | 7.06 | 7.07 | -0.08 | 0.01 | -0.06 | 0.09 | 0.15 | 0.07 | 0.03 | 0.00 | 0.02 | 2.657 | 0.019 | 0.49 | 20.5 |
| 2.6 | 7.32 | 7.32 | 7.25 | -0.12 | 0.04 | -0.11 | 0.22 | 0.34 | 0.22 | -0.04 | 0.00 | -0.04 | 2.701 | 0.049 | 1.28 | 21.1 |
| 2.7 | 7.51 | 7.38 | 7.40 | -0.02 | 0.03 | -0.10 | 0.38 | 0.52 | 0.28 | -0.11 | 0.08 | -0.12 | 2.727 | 0.072 | 1.96 | 21.5 |
| 2.8 | 7.78 | 7.58 | 7.71 | 0.08 | -0.10 | -0.08 | 0.52 | 0.51 | 0.37 | 0.01 | 0.05 | -0.18 | 2.775 | 0.084 | 2.38 | 22.1 |
| 2.9 | 7.99 | 7.92 | 8.01 | 0.00 | -0.10 | 0.01 | 0.74 | 0.67 | 0.68 | 0.17 | -0.07 | -0.28 | 2.827 | 0.123 | 3.63 | 22.9 |
| 3.0 | 8.29 | 8.20 | 8.17 | -0.26 | -0.01 | 0.18 | 0.87 | 0.90 | 1.05 | 0.21 | -0.14 | -0.23 | 2.872 | 0.164 | 4.98 | 23.5 |
| 3.1 | 8.77 | 8.58 | 8.21 | -0.45 | 0.07 | 0.18 | 1.19 | 1.19 | 1.43 | -0.05 | -0.08 | -0.05 | 2.927 | 0.217 | 6.82 | 24.3 |
| 3.2 | 9.11 | 8.88 | 8.14 | -0.32 | 0.01 | 0.03 | 1.84 | 1.72 | 1.68 | -0.32 | -0.07 | -0.03 | 2.967 | 0.294 | 9.55 | 25.0 |
| 3.3 | 9.11 | 9.00 | 8.18 | -0.17 | 0.09 | 0.00 | 2.45 | 2.36 | 1.93 | -0.37 | -0.19 | -0.17 | 2.984 | 0.377 | 12.60 | 25.5 |
| 3.4 | 9.26 | 8.83 | 8.03 | -0.03 | 0.25 | 0.10 | 2.68 | 2.77 | 2.14 | -0.40 | -0.09 | -0.26 | 2.981 | 0.425 | 14.63 | 25.6 |
| 3.5 | 10.01 | 9.13 | 8.13 | 0.07 | 0.22 | 0.25 | 3.54 | 3.03 | 2.06 | -0.29 | 0.07 | -0.22 | 3.051 | 0.472 | 16.73 | 26.6 |
| 3.6 | 9.71 | 9.38 | 8.50 | -0.03 | 0.14 | 0.21 | 5.37 | 4.07 | 2.36 | -0.28 | 0.08 | -0.09 | 3.098 | 0.635 | 23.17 | 28.0 |
| 3.7 | 8.34 | 8.75 | 8.57 | 0.00 | 0.08 | 0.13 | 6.17 | 5.07 | 2.91 | -0.48 | 0.10 | -0.15 | 3.026 | 0.780 | 29.23 | 28.2 |
| 3.8 | 7.28 | 7.95 | 8.38 | 0.33 | 0.02 | 0.17 | 6.31 | 5.47 | 3.33 | -0.60 | -0.03 | -0.29 | 2.934 | 0.858 | 33.05 | 27.9 |
| 3.9 | 6.58 | 7.34 | 8.22 | 0.59 | 0.26 | 0.36 | 5.91 | 5.50 | 3.53 | -0.25 | -0.11 | -0.35 | 2.853 | 0.873 | 34.51 | 27.3 |
| 4.0 | 6.59 | 7.05 | 8.21 | 0.46 | 0.37 | 0.56 | 5.94 | 5.45 | 3.72 | -0.10 | 0.18 | -0.29 | 2.840 | 0.886 | 35.93 | 27.2 |
| 4.1 | 5.95 | 6.96 | 8.28 | 0.53 | 0.16 | 0.78 | 6.30 | 5.66 | 4.08 | 0.01 | 0.31 | -0.17 | 2.821 | 0.948 | 39.38 | 27.6 |
| 4.2 | 5.49 | 6.50 | 8.13 | 0.44 | 0.09 | 0.95 | 6.01 | 6.01 | 4.56 | 0.16 | 0.23 | 0.25 | 2.775 | 0.996 | 42.40 | 27.4 |
| 4.3 | 5.26 | 6.10 | 7.85 | 0.42 | 0.14 | 0.68 | 6.12 | 6.05 | 4.94 | 0.24 | 0.25 | 0.62 | 2.736 | 1.042 | 45.41 | 27.4 |
| 4.4 | 4.71 | 5.69 | 7.48 | 0.28 | 0.09 | 0.40 | 6.07 | 6.11 | 5.24 | 0.45 | 0.38 | 0.74 | 2.672 | 1.087 | 48.47 | 27.3 |
| 4.5 | 4.37 | 5.44 | 7.04 | -0.04 | -0.14 | 0.08 | 5.79 | 6.09 | 5.26 | 0.47 | 0.40 | 0.74 | 2.611 | 1.094 | 49.91 | 26.8 |
| 4.6 | 4.26 | 5.05 | 7.00 | -0.27 | -0.18 | -0.12 | 5.50 | 6.20 | 5.14 | 0.19 | 0.15 | 0.54 | 2.574 | 1.091 | 50.85 | 26.6 |
| 4.7 | 4.33 | 4.70 | 7.08 | -0.11 | 0.05 | -0.18 | 5.49 | 6.05 | 5.42 | -0.07 | 0.12 | 0.37 | 2.566 | 1.101 | 52.47 | 26.6 |
| 4.8 | 4.08 | 4.54 | 6.85 | 0.01 | 0.08 | -0.07 | 5.74 | 5.97 | 5.83 | -0.01 | 0.38 | 0.21 | 2.545 | 1.149 | 55.90 | 26.9 |
| 4.9 | 3.58 | 4.29 | 6.48 | -0.01 | -0.14 | -0.06 | 5.57 | 5.97 | 5.93 | -0.05 | 0.51 | 0.36 | 2.482 | 1.173 | 58.26 | 26.7 |
| 5.0 | 3.56 | 4.06 | 6.39 | 0.04 | -0.37 | -0.29 | 5.28 | 5.82 | 6.05 | -0.08 | 0.45 | 0.28 | 2.455 | 1.165 | 59.04 | 26.4 |
| 5.1 | 3.47 | 4.08 | 6.29 | 0.13 | -0.48 | -0.30 | 5.34 | 5.72 | 6.33 | -0.13 | 0.26 | -0.02 | 2.452 | 1.182 | 61.10 | 26.5 |
| 5.2 | 3.22 | 3.97 | 5.88 | 0.27 | -0.46 | -0.04 | 5.34 | 6.00 | 6.83 | -0.05 | 0.17 | -0.22 | 2.431 | 1.246 | 65.65 | 27.1 |
| 5.3 | 2.94 | 3.51 | 5.24 | 0.28 | -0.54 | 0.25 | 5.17 | 6.01 | 6.92 | 0.13 | 0.15 | -0.10 | 2.354 | 1.282 | 68.86 | 27.0 |
| 5.4 | 2.81 | 3.30 | 4.70 | 0.14 | -0.72 | 0.28 | 4.95 | 5.81 | 6.82 | 0.19 | -0.10 | 0.12 | 2.289 | 1.280 | 70.05 | 26.5 |
| 5.5 | 2.71 | 3.24 | 4.39 | 0.06 | -0.47 | 0.29 | 4.81 | 5.71 | 6.55 | 0.11 | -0.49 | 0.21 | 2.247 | 1.266 | 70.59 | 25.9 |
| 5.6 | 2.58 | 3.22 | 4.22 | 0.12 | -0.17 | 0.25 | 4.60 | 5.79 | 6.40 | -0.01 | -0.39 | 0.41 | 2.220 | 1.260 | 71.52 | 25.6 |
| 5.7 | 2.67 | 2.96 | 4.09 | 0.37 | -0.11 | 0.03 | 4.40 | 6.12 | 6.37 | 0.08 | -0.35 | 0.51 | 2.207 | 1.276 | 73.69 | 25.7 |
| 5.8 | 2.66 | 2.27 | 3.74 | 0.31 | 0.03 | -0.18 | 4.40 | 6.12 | 6.25 | 0.41 | -0.30 | 0.41 | 2.143 | 1.304 | 76.67 | 25.9 |
| 5.9 | 2.61 | 1.88 | 3.75 | 0.08 | 0.07 | -0.16 | 4.36 | 5.75 | 5.99 | 0.47 | -0.17 | 0.23 | 2.094 | 1.281 | 76.62 | 25.4 |
| 6.0 | 2.47 | 1.59 | 3.64 | -0.10 | 0.04 | -0.14 | 4.21 | 5.38 | 6.10 | 0.47 | -0.08 | 0.24 | 2.049 | 1.277 | 77.63 | 25.1 |
| 6.1 | 2.47 | 1.50 | 3.39 | -0.22 | -0.02 | -0.12 | 4.04 | 5.01 | 5.95 | 0.31 | -0.03 | 0.18 | 2.003 | 1.248 | 77.18 | 24.4 |
| 6.2 | 2.58 | 1.35 | 3.30 | -0.27 | -0.06 | -0.11 | 3.85 | 4.71 | 5.79 | 0.22 | -0.07 | 0.22 | 1.971 | 1.213 | 76.23 | 23.6 |
| 6.3 | 2.74 | 1.38 | 3.25 | -0.22 | -0.01 | -0.15 | 3.90 | 4.19 | 5.58 | 0.04 | -0.05 | 0.24 | 1.954 | 1.166 | 74.47 | 22.7 |
| 6.4 | 2.68 | 1.68 | 3.36 | -0.04 | -0.07 | -0.23 | 3.94 | 3.94 | 5.46 | 0.09 | 0.00 | 0.24 | 1.963 | 1.132 | 73.45 | 22.0 |
| 6.5 | 2.68 | 1.86 | 3.47 | -0.13 | -0.13 | -0.29 | 3.86 | 3.80 | 5.42 | 0.24 | -0.02 | 0.16 | 1.972 | 1.105 | 72.77 | 21.5 |
| 6.6 | 2.71 | 2.15 | 3.60 | -0.28 | -0.18 | -0.33 | 3.79 | 3.76 | 5.45 | 0.19 | -0.11 | 0.06 | 1.999 | 1.084 | 72.54 | 21.3 |
| 6.7 | 2.84 | 2.28 | 3.86 | -0.38 | -0.07 | -0.28 | 3.75 | 3.90 | 5.62 | 0.04 | -0.18 | -0.09 | 2.041 | 1.083 | 73.55 | 21.6 |
| 6.8 | 2.92 | 2.27 | 3.75 | -0.31 | -0.08 | -0.13 | 3.79 | 3.97 | 6.18 | -0.15 | -0.07 | -0.15 | 2.061 | 1.128 | 77.71 | 22.3 |
| 6.9 | 3.06 | 2.35 | 3.37 | -0.20 | -0.15 | -0.02 | 3.81 | 3.99 | 6.22 | -0.24 | -0.15 | -0.08 | 2.054 | 1.138 | 79.56 | 22.4 |
| 7.0 | 3.23 | 2.28 | 3.31 | 0.01 | -0.12 | -0.02 | 4.05 | 4.10 | 6.34 | -0.24 | -0.24 | -0.03 | 2.073 | 1.165 | 82.66 | 23.0 |
| 7.1 | 3.10 | 2.29 | 3.11 | 0.05 | 0.01 | 0.01 | 4.35 | 4.02 | 6.48 | -0.11 | -0.29 | 0.02 | 2.066 | 1.198 | 86.20 | 23.5 |
| 7.2 | 2.89 | 2.37 | 2.87 | 0.03 | 0.11 | -0.05 | 4.44 | 4.12 | 6.71 | -0.08 | -0.16 | 0.09 | 2.060 | 1.236 | 90.20 | 24.0 |
| 7.3 | 2.75 | 2.33 | 2.44 | 0.03 | 0.02 | -0.16 | 4.39 | 4.23 | 6.78 | -0.09 | -0.06 | -0.01 | 2.027 | 1.266 | 93.65 | 24.4 |
| 7.4 | 2.78 | 2.29 | 2.05 | 0.12 | -0.10 | 0.00 | 4.36 | 4.34 | 6.71 | -0.10 | -0.13 | -0.17 | 2.004 | 1.282 | 96.18 | 24.6 |
| 7.5 | 2.80 | 2.10 | 1.70 | 0.19 | -0.07 | 0.15 | 4.46 | 4.41 | 6.41 | 0.02 | -0.32 | -0.02 | 1.968 | 1.294 | 98.34 | 24.8 |
| 7.6 | 2.74 | 1.98 | 1.72 | 0.12 | 0.18 | 0.12 | 4.58 | 4.31 | 6.14 | 0.19 | -0.35 | 0.11 | 1.949 | 1.285 | 99.01 | 24.6 |
| 7.7 | 2.67 | 2.03 | 1.67 | -0.05 | 0.28 | 0.03 | 4.65 | 4.23 | 6.06 | 0.17 | -0.12 | 0.17 | 1.941 | 1.283 | 100.14 | 24.5 |
| 7.8 | 2.60 | 2.11 | 1.72 | -0.05 | 0.10 | -0.02 | 4.74 | 4.34 | 5.89 | 0.07 | 0.00 | 0.20 | 1.947 | 1.282 | 101.36 | 24.6 |
| 7.9 | 2.55 | 1.96 | 1.88 | -0.04 | 0.04 | -0.18 | 4.82 | 4.51 | 6.05 | 0.08 | -0.16 | 0.16 | 1.960 | 1.308 | 104.73 | 25.1 |
| 8.0 | 2.49 | 1.82 | 1.71 | -0.05 | 0.17 | -0.15 | 4.97 | 4.43 | 6.30 | 0.07 | -0.18 | -0.04 | 1.951 | 1.341 | 108.76 | 25.6 |
| 8.1 | 2.35 | 1.85 | 1.34 | -0.06 | 0.23 | 0.02 | 5.12 | 4.48 | 6.35 | 0.11 | -0.13 | -0.02 | 1.933 | 1.375 | 112.88 | 26.2 |
| 8.2 | 2.18 | 1.71 | 1.11 | -0.14 | 0.26 | 0.02 | 5.25 | 4.56 | 6.11 | 0.07 | -0.05 | 0.07 | 1.901 | 1.395 | 115.94 | 26.6 |
| 8.3 | 1.97 | 1.57 | 1.20 | -0.14 | 0.24 | 0.00 | 5.33 | 4.51 | 5.88 | 0.01 | -0.01 | 0.09 | 1.878 | 1.395 | 117.39 | 26.5 |
| 8.4 | 1.78 | 1.59 | 1.38 | -0.16 | 0.27 | -0.06 | 5.36 | 4.43 | 6.08 | -0.06 | 0.06 | 0.16 | 1.886 | 1.404 | 119.51 | 26.6 |
| 8.5 | 1.61 | 1.65 | 1.19 | -0.07 | 0.23 | -0.15 | 5.40 | 4.52 | 6.32 | -0.18 | 0.17 | 0.04 | 1.884 | 1.437 | 123.78 | 27.3 |
| 8.6 | 1.45 | 1.60 | 0.96 | 0.09 | 0.11 | -0.02 | 5.50 | 4.71 | 6.44 | -0.14 | 0.26 | -0.05 | 1.877 | 1.479 | 128.89 | 28.1 |
| 8.7 | 1.08 | 1.44 | 0.67 | 0.14 | -0.04 | 0.09 | 5.54 | 4.83 | 6.46 | -0.03 | 0.21 | 0.02 | 1.841 | 1.524 | 134.42 | 29.0 |
| 8.8 | 0.93 | 1.27 | 0.49 | 0.18 | -0.10 | 0.13 | 5.37 | 4.95 | 6.40 | 0.04 | 0.11 | 0.19 | 1.809 | 1.541 | 137.43 | 29.4 |
| 8.9 | 0.83 | 1.02 | 0.39 | 0.16 | -0.08 | -0.07 | 5.47 | 5.06 | 6.46 | 0.22 | -0.03 | 0.29 | 1.797 | 1.576 | 142.13 | 30.1 |
| 9.0 | 0.48 | 0.70 | 0.12 | -0.03 | 0.09 | -0.17 | 5.54 | 5.06 | 6.58 | 0.29 | -0.01 | 0.20 | 1.757 | 1.629 | 148.64 | 31.3 |
| 9.1 | 0.08 | 0.41 | -0.13 | -0.18 | 0.01 | -0.20 | 5.43 | 4.93 | 6.52 | 0.21 | 0.13 | 0.12 | 1.694 | 1.659 | 153.04 | 32.1 |
| 9.2 | -0.24 | 0.23 | -0.23 | -0.22 | -0.06 | -0.16 | 5.11 | 4.76 | 6.63 | 0.08 | 0.08 | 0.08 | 1.646 | 1.671 | 155.78 | 32.6 |
| 9.3 | -0.31 | 0.12 | -0.64 | -0.15 | -0.09 | -0.18 | 4.76 | 4.57 | 6.98 | 0.00 | 0.04 | 0.05 | 1.607 | 1.692 | 159.45 | 33.1 |
| 9.4 | -0.26 | 0.10 | -1.47 | -0.14 | -0.08 | -0.11 | 4.61 | 4.50 | 7.08 | 0.04 | -0.04 | 0.01 | 1.562 | 1.727 | 164.58 | 33.9 |
| 9.5 | -0.35 | -0.08 | -2.36 | -0.17 | -0.03 | -0.08 | 4.59 | 4.49 | 6.60 | -0.01 | -0.04 | 0.07 | 1.479 | 1.766 | 170.04 | 35.4 |
| 9.6 | -0.55 | -0.26 | -2.75 | -0.14 | -0.02 | -0.10 | 4.42 | 4.29 | 5.82 | -0.04 | -0.08 | 0.10 | 1.379 | 1.757 | 170.99 | 36.3 |
| 9.7 | -0.59 | -0.30 | -2.89 | -0.13 | 0.06 | -0.12 | 4.16 | 4.19 | 5.15 | -0.06 | -0.06 | 0.15 | 1.306 | 1.723 | 169.39 | 36.5 |
| 9.8 | -0.55 | -0.50 | -2.85 | -0.08 | 0.07 | -0.25 | 4.02 | 4.03 | 4.51 | -0.08 | 0.01 | 0.16 | 1.241 | 1.686 | 167.44 | 36.7 |
| 9.9 | -0.52 | -0.51 | -2.57 | -0.06 | 0.01 | -0.32 | 3.98 | 3.76 | 4.02 | -0.04 | 0.05 | 0.04 | 1.204 | 1.628 | 163.35 | 36.0 |
| 10.0 | -0.67 | -0.45 | -2.28 | -0.11 | -0.05 | -0.25 | 3.96 | 3.61 | 3.87 | -0.02 | -0.01 | -0.06 | 1.193 | 1.599 | 162.05 | 35.4 |
| 10.1 | -0.75 | -0.39 | -2.25 | -0.12 | 0.01 | -0.23 | 3.72 | 3.54 | 3.78 | -0.11 | -0.05 | -0.03 | 1.166 | 1.578 | 161.54 | 35.2 |
| 10.2 | -0.69 | -0.36 | -2.20 | -0.05 | 0.02 | -0.27 | 3.67 | 3.52 | 3.59 | -0.13 | -0.02 | -0.08 | 1.155 | 1.555 | 160.72 | 34.9 |
| 10.3 | -0.87 | -0.40 | -2.12 | -0.01 | 0.02 | -0.25 | 3.61 | 3.55 | 3.48 | -0.11 | -0.03 | -0.17 | 1.139 | 1.558 | 162.70 | 35.3 |
| 10.4 | -0.93 | -0.56 | -2.21 | 0.02 | 0.04 | -0.15 | 3.34 | 3.50 | 3.38 | -0.06 | -0.01 | -0.26 | 1.094 | 1.559 | 164.31 | 36.1 |
| 10.5 | -0.86 | -0.68 | -2.24 | -0.02 | 0.00 | -0.03 | 3.19 | 3.34 | 3.06 | -0.02 | 0.02 | -0.22 | 1.042 | 1.532 | 163.04 | 36.4 |
| 10.6 | -0.81 | -0.68 | -2.05 | -0.06 | -0.02 | 0.01 | 3.09 | 3.15 | 2.84 | -0.03 | -0.05 | -0.15 | 1.018 | 1.488 | 159.82 | 35.6 |
| 10.7 | -0.80 | -0.64 | -1.96 | -0.08 | 0.03 | -0.01 | 3.05 | 3.04 | 2.77 | -0.09 | -0.07 | -0.09 | 1.008 | 1.465 | 158.93 | 35.2 |
| 10.8 | -0.81 | -0.61 | -1.93 | -0.03 | 0.08 | -0.03 | 2.96 | 2.98 | 2.64 | -0.16 | -0.06 | -0.10 | 0.989 | 1.447 | 158.42 | 35.1 |
| 10.9 | -0.85 | -0.62 | -1.83 | 0.06 | 0.12 | -0.02 | 2.88 | 2.90 | 2.50 | -0.14 | 0.00 | -0.10 | 0.967 | 1.427 | 157.60 | 35.0 |
| 11.0 | -0.84 | -0.59 | -1.74 | 0.07 | 0.07 | 0.02 | 2.72 | 2.86 | 2.43 | -0.07 | 0.05 | -0.11 | 0.953 | 1.401 | 156.19 | 34.5 |
| 11.1 | -0.76 | -0.69 | -1.71 | 0.07 | 0.06 | 0.04 | 2.65 | 2.83 | 2.37 | -0.07 | 0.04 | -0.06 | 0.940 | 1.391 | 156.52 | 34.5 |
| 11.2 | -0.76 | -0.71 | -1.67 | 0.11 | 0.05 | 0.01 | 2.61 | 2.65 | 2.24 | -0.02 | 0.07 | -0.02 | 0.912 | 1.371 | 155.58 | 34.6 |
| 11.3 | -0.75 | -0.61 | -1.59 | 0.07 | 0.00 | -0.02 | 2.52 | 2.54 | 2.13 | 0.04 | 0.06 | -0.03 | 0.896 | 1.337 | 153.17 | 34.0 |
| 11.4 | -0.71 | -0.56 | -1.48 | 0.02 | -0.01 | 0.00 | 2.45 | 2.56 | 2.05 | 0.04 | 0.03 | -0.07 | 0.898 | 1.312 | 151.54 | 33.2 |
| 11.5 | -0.67 | -0.61 | -1.39 | 0.01 | 0.00 | 0.04 | 2.44 | 2.51 | 2.05 | 0.02 | 0.02 | -0.03 | 0.896 | 1.301 | 151.63 | 32.8 |
| 11.6 | -0.70 | -0.59 | -1.39 | 0.02 | 0.01 | 0.01 | 2.41 | 2.44 | 2.04 | 0.02 | 0.03 | -0.01 | 0.886 | 1.296 | 152.32 | 32.8 |
| 11.7 | -0.69 | -0.58 | -1.39 | 0.01 | -0.01 | 0.02 | 2.32 | 2.39 | 1.96 | 0.04 | 0.04 | -0.01 | 0.868 | 1.281 | 151.89 | 32.9 |
| 11.8 | -0.66 | -0.55 | -1.34 | -0.03 | -0.02 | 0.01 | 2.30 | 2.34 | 1.91 | 0.05 | 0.02 | 0.03 | 0.864 | 1.262 | 150.98 | 32.4 |
| 11.9 | -0.71 | -0.54 | -1.35 | -0.06 | -0.02 | -0.03 | 2.26 | 2.34 | 1.85 | 0.02 | 0.02 | 0.03 | 0.854 | 1.262 | 152.16 | 32.8 |
| 12.0 | -0.69 | -0.58 | -1.31 | -0.05 | -0.02 | -0.03 | 2.16 | 2.34 | 1.74 | 0.00 | -0.01 | 0.00 | 0.833 | 1.247 | 151.70 | 33.0 |
| 12.1 | -0.64 | -0.65 | -1.23 | -0.05 | 0.00 | -0.02 | 2.12 | 2.25 | 1.67 | -0.02 | 0.00 | 0.01 | 0.819 | 1.229 | 150.66 | 32.8 |
| 12.2 | -0.63 | -0.59 | -1.17 | -0.03 | 0.00 | -0.04 | 2.13 | 2.14 | 1.65 | -0.04 | 0.00 | 0.02 | 0.817 | 1.210 | 149.61 | 32.2 |
| 12.3 | -0.69 | -0.57 | -1.14 | -0.02 | -0.01 | -0.07 | 2.11 | 2.16 | 1.62 | -0.03 | 0.01 | 0.00 | 0.811 | 1.209 | 150.71 | 32.3 |
| 12.5 | -0.69 | -0.58 | -1.05 | -0.02 | -0.02 | -0.02 | 1.92 | 2.05 | 1.55 | 0.01 | -0.02 | -0.02 | 0.780 | 1.177 | 149.07 | 32.1 |
| 13.0 | -0.63 | -0.62 | -0.97 | -0.02 | 0.03 | -0.02 | 1.76 | 1.83 | 1.36 | -0.05 | 0.00 | -0.02 | 0.732 | 1.128 | 148.65 | 32.2 |
| 13.5 | -0.56 | -0.61 | -0.82 | 0.03 | 0.01 | -0.04 | 1.52 | 1.60 | 1.16 | -0.06 | 0.00 | -0.03 | 0.675 | 1.057 | 144.60 | 31.8 |
| 14.0 | -0.56 | -0.54 | -0.72 | 0.02 | 0.01 | -0.01 | 1.35 | 1.39 | 1.01 | -0.01 | 0.01 | -0.04 | 0.625 | 1.000 | 141.96 | 32.0 |
| 14.5 | -0.49 | -0.48 | -0.64 | 0.02 | 0.03 | 0.00 | 1.13 | 1.23 | 0.88 | -0.03 | 0.01 | -0.05 | 0.577 | 0.933 | 137.11 | 31.9 |
| 15.0 | -0.36 | -0.39 | -0.48 | 0.02 | 0.00 | 0.01 | 0.95 | 1.06 | 0.74 | -0.01 | 0.02 | -0.04 | 0.546 | 0.840 | 127.73 | 30.0 |
| 15.5 | -0.22 | -0.29 | -0.36 | 0.02 | -0.01 | 0.01 | 0.80 | 0.91 | 0.59 | -0.02 | 0.00 | -0.05 | 0.514 | 0.745 | 116.97 | 28.5 |
| 16.0 | -0.11 | -0.19 | -0.22 | 0.02 | 0.00 | 0.02 | 0.73 | 0.77 | 0.49 | -0.01 | 0.01 | -0.02 | 0.507 | 0.655 | 106.18 | 25.6 |
| 16.5 | 0.08 | -0.02 | -0.03 | 0.03 | 0.00 | 0.01 | 0.71 | 0.69 | 0.44 | 0.00 | -0.01 | -0.02 | 0.557 | 0.550 | 91.97 | 19.0 |
| 17.0 | 0.17 | 0.11 | 0.13 | 0.03 | 0.02 | 0.00 | 0.75 | 0.69 | 0.45 | 0.03 | 0.02 | -0.01 | 0.625 | 0.505 | 87.08 | 14.0 |
| 17.5 | 0.19 | 0.11 | 0.25 | 0.02 | -0.02 | -0.01 | 0.80 | 0.78 | 0.59 | 0.04 | 0.06 | -0.02 | 0.682 | 0.531 | 94.13 | 12.3 |
| 18.0 | 0.20 | 0.12 | 0.24 | -0.03 | -0.03 | 0.00 | 0.81 | 0.71 | 0.60 | 0.03 | 0.01 | -0.02 | 0.676 | 0.522 | 95.23 | 12.3 |
| 18.5 | 0.13 | 0.18 | 0.22 | 0.00 | -0.03 | 0.03 | 0.81 | 0.70 | 0.60 | 0.00 | -0.03 | -0.02 | 0.671 | 0.524 | 98.20 | 12.4 |
| 19.0 | 0.13 | 0.20 | 0.24 | -0.01 | 0.00 | 0.03 | 0.71 | 0.67 | 0.58 | -0.01 | -0.03 | 0.00 | 0.658 | 0.494 | 95.15 | 12.1 |
| 19.5 | 0.18 | 0.24 | 0.28 | -0.01 | 0.00 | 0.01 | 0.65 | 0.70 | 0.61 | 0.00 | 0.01 | 0.02 | 0.681 | 0.478 | 94.40 | 10.8 |
| 20.0 | 0.18 | 0.16 | 0.25 | -0.01 | 0.00 | 0.01 | 0.65 | 0.67 | 0.57 | -0.03 | -0.01 | 0.03 | 0.653 | 0.479 | 97.16 | 11.8 |
| 20.5 | 0.24 | 0.21 | 0.29 | 0.02 | 0.00 | -0.01 | 0.62 | 0.63 | 0.55 | -0.02 | -0.01 | 0.01 | 0.669 | 0.448 | 93.05 | 10.4 |
| 21.0 | 0.18 | 0.18 | 0.25 | 0.02 | 0.00 | 0.00 | 0.60 | 0.58 | 0.53 | -0.02 | -0.01 | 0.00 | 0.637 | 0.448 | 95.37 | 11.5 |
| 21.5 | 0.20 | 0.20 | 0.25 | 0.01 | 0.00 | 0.00 | 0.56 | 0.56 | 0.54 | 0.01 | 0.00 | 0.01 | 0.637 | 0.435 | 94.80 | 11.2 |
| 22.0 | 0.18 | 0.21 | 0.24 | 0.02 | 0.00 | 0.00 | 0.54 | 0.51 | 0.50 | 0.01 | 0.00 | -0.01 | 0.619 | 0.417 | 92.96 | 11.4 |

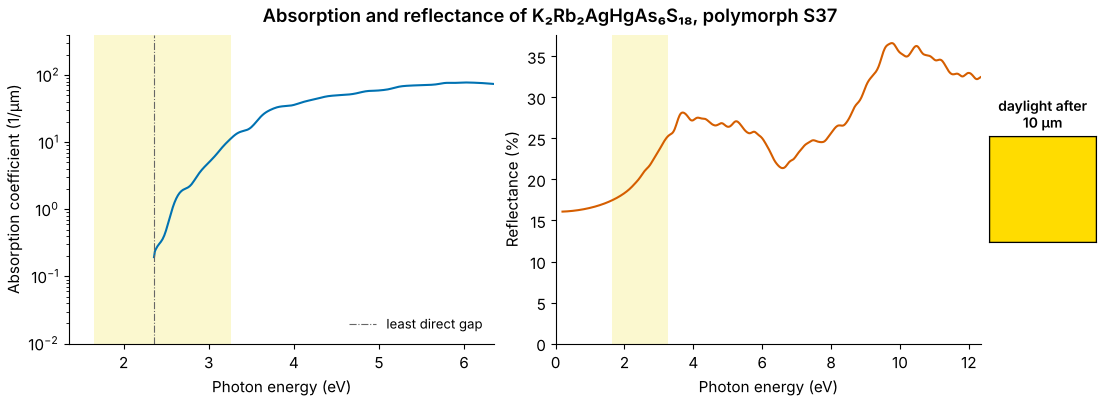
The absorption coefficient of the mean permittivity (left), and the reflectance face on as a mean over polarisations, smoothed by 0.05 eV (middle), moved up by 0.66 eV to HSE06's gap. Yellow marks the visible range. The square is the colour of daylight after 10 µm of the crystal, with no loss to reflection.

Daylight that has passed 10 µm of the crystal has the CIELAB coordinates L* 90, a* 5, b* 143, which is yellow. With no shift it has L* 0, a* 2, b* 0, which is black. Daylight and the eye are the CIE's standards, D65 and the observer of 1931.

These are the most prominent peaks of the mean ε₂ between bands below 12 eV, after smoothing by 0.1 eV. The shares are those of the transitions within 0.25 eV of each, by the shells on which they start and end.

| Energy (eV) | ε₂ | Largest shares |
| --- | --- | --- |
| 5.26 | 5.98 | S p → As p 24% and S p → S p 21% |
| 8.98 | 5.67 | S p → S p 13% and S p → As p 12% |

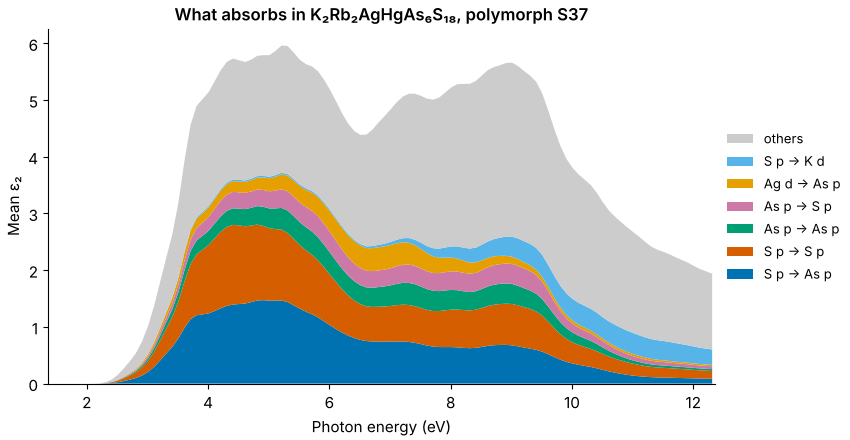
The mean ε₂, moved up by 0.66 eV to HSE06's gap, smoothed by 0.1 eV and split by the shells on which its transitions start and end. The shares are those at the coarser mesh's points, by the states' weights in the atoms' spheres.

#### Energy loss and films

A fast electron loses energy in proportion to −Im(1/ε), which peaks at a plasmon, where ε₁ passes through zero. A peak at which ε₁ stays far from zero comes from transitions between bands, and the main plasmon can lie above the range shown. Local fields, which are left out, move such peaks, and transitions above 30 eV count here only by their static part. The curve is highest near the end of its range, and isn't reliable there, since local fields can damp such a rise strongly and the calculated bands are running out.

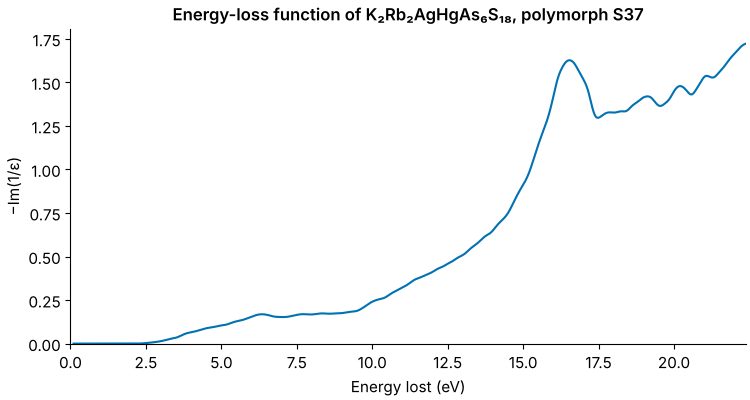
The loss function of the mean permittivity, as fast electrons would see it at small angles, moved up by 0.66 eV to HSE06's gap, smoothed by 0.1 eV.

| Peak (eV) | −Im(1/ε) | ε₁ there | ε₂ there |
| --- | --- | --- | --- |
| 16.54 | 1.63 | 0.02 | 0.61 |

A free-standing film of thickness d passes the share |(1 − r²) e^(iδ) / (1 − r² e^(2iδ))|² of the light, with r = (√ε − 1)/(√ε + 1) and δ = 2π √ε d/λ. The table gives it in %, for the mean permittivity.

| Wavelength (nm) | 50 nm | 200 nm | 1000 nm |
| --- | --- | --- | --- |
| 193 | 2.1 | 0.0 | 0.0 |
| 248 | 3.6 | 0.0 | 0.0 |
| 355 | 29.2 | 2.0 | 0.0 |
| 405 | 40.3 | 19.5 | 0.1 |
| 486 | 42.4 | 56.1 | 32.7 |
| 589 | 48.3 | 59.0 | 47.9 |
| 656 | 52.0 | 48.3 | 48.8 |
| 1064 | 71.2 | 91.0 | 51.0 |
| 1550 | 83.5 | 54.6 | 98.3 |
| 2500 | 92.8 | 56.0 | 88.3 |

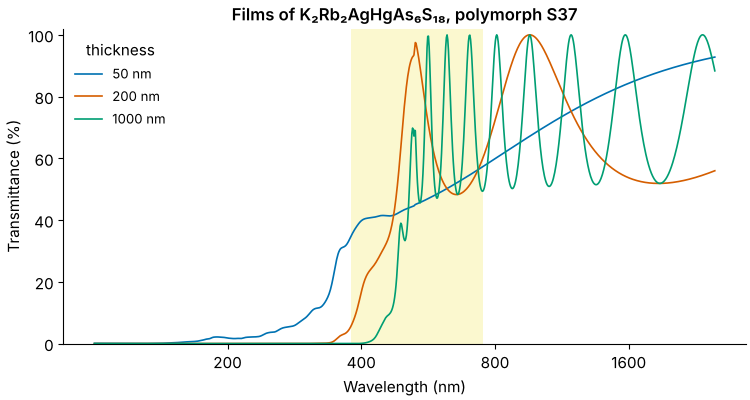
The transmittance of free-standing films of fine grains, with their interference fringes, moved up by 0.66 eV to HSE06's gap. Yellow marks the visible range.

#### Refractive index

Under the gap the principal indices are the roots of the tensor's eigenvalues, and the birefringence is the greatest less the least. The lattice's part, which lowers the index in the infrared, is left out.

| Wavelength (nm) | Least | Middle | Greatest | Mean | Birefringence |
| --- | --- | --- | --- | --- | --- |
| 589 | 2.510 | 2.522 | 2.533 | 2.522 | 0.023 |
| 656 | 2.462 | 2.473 | 2.492 | 2.476 | 0.029 |
| 1064 | 2.367 | 2.375 | 2.407 | 2.383 | 0.040 |
| 1550 | 2.342 | 2.349 | 2.384 | 2.358 | 0.042 |
| 2500 | 2.328 | 2.336 | 2.372 | 2.345 | 0.043 |
| 5000 | 2.322 | 2.330 | 2.366 | 2.339 | 0.044 |

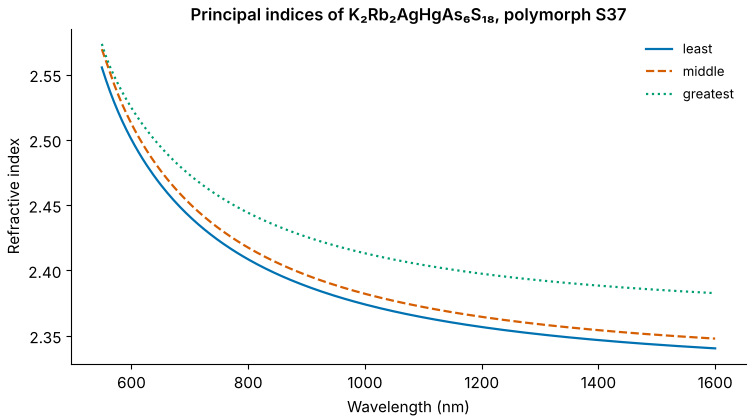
The three principal refractive indices where the crystal doesn't absorb by direct transitions, moved up by 0.66 eV to HSE06's gap. The lattice's part is left out.

Up to 1.77 eV the mean permittivity fits Sellmeier's form n² = 3.0181 + 2.4464 λ²/(λ² − 0.09163), with λ in µm, and misses by 2.0e-04 as a root mean square. From it come the group index, n − λ dn/dλ, and the dispersion of the group velocity, λ³/(2πc²) d²n/dλ². The lattice's part, which turns the dispersion negative in the infrared, is left out.

| Wavelength (nm) | Index | Group index | Dispersion (fs²/mm) |
| --- | --- | --- | --- |
| 1064 | 2.383 | 2.482 | 614 |
| 1550 | 2.358 | 2.401 | 369 |
| 2500 | 2.345 | 2.361 | 213 |

#### Excitons

The gap is indirect, so this is the exciton between the two band edges, and not the one that light makes directly. The band structure's run gave the edges' curvatures along x, y and z, as inverse masses in units of the free electron's: 0.262, 0.105, 0.388 for holes and 1.344, 0.147, 0.189 for electrons. Their means are 0.252 and 0.560, so the reduced mass is μ = 1/(0.252 + 0.560) = 1.232. With the electronic permittivity ε = 5.46, the hydrogen model binds an exciton by 13.606 eV × μ/ε² = 561 meV, at a radius of 0.529 Å × ε/μ = 2.3 Å. That radius is under 8 Å, the least at which the model is trusted here, so the number only says that the exciton is tightly bound.

#### As a solar absorber

A film of thickness d with a mirror behind it absorbs the share 1 − exp(−2αd) of each energy in the standard spectrum AM1.5G (ASTM G173, 1000 W/m²), which gives its short-circuit current J. Its dark current is taken as the emission of a perfect absorber with its gap of 2.3448 eV, without spin–orbit coupling, at 300 K: J₀ = 2πq (kT)³ (x² + 2x + 2) exp(−x)/(h³c²) = 9.35e-34 mA/cm², with q the electron's charge and x the gap over kT. So a weak edge lowers the current, and isn't allowed to raise the open-circuit voltage, V = kT ln(J/J₀ + 1)/q. The efficiency is the greatest power on the diode's curve, J × V × the fill factor, over the sunlight's. All the sunlight above the gap would give 8.3 mA/cm² and 15.6%, which is Shockley and Queisser's limit. Defects, reflection and transport are left out.

| Thickness (nm) | J (mA/cm²) | Share of the light above the gap (%) | V (V) | Fill factor | Efficiency (%) |
| --- | --- | --- | --- | --- | --- |
| 50 | 2.09 | 25 | 1.985 | 0.931 | 3.9 |
| 100 | 3.11 | 38 | 1.995 | 0.931 | 5.8 |
| 200 | 4.29 | 52 | 2.004 | 0.932 | 8.0 |
| 500 | 5.85 | 71 | 2.012 | 0.932 | 11.0 |
| 1000 | 6.80 | 82 | 2.016 | 0.932 | 12.8 |
| 2000 | 7.49 | 91 | 2.018 | 0.932 | 14.1 |
| 5000 | 7.99 | 97 | 2.020 | 0.932 | 15.0 |

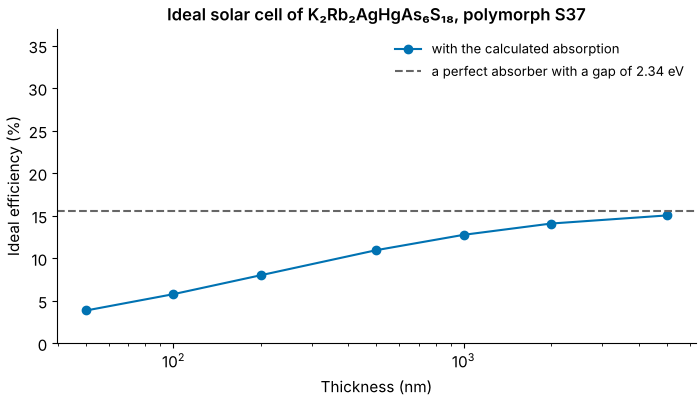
An ideal solar cell's efficiency against the film's thickness, with two passes of the light and a perfect absorber's dark current.

#### Error bars

Each value was found again from the coarser mesh's spectrum, and with the gap raised by its own error bar. Its error bar is the root of the sum of the two changes' squares. That covers the sampling of the Brillouin zone alone. The last column has each value with r²SCAN+rVV10's own gap, and so shows how much it hangs on the functional. Neither covers excitons, local fields or the lattice's motion.

|  | Finer mesh | Coarser mesh | Gap raised by its error bar | ± | With no shift |
| --- | --- | --- | --- | --- | --- |
| Mean electronic permittivity after the shift | 5.464 | 5.504 | 5.460 | 0.040 | 6.033 |
| Least principal permittivity | 5.385 | 5.440 | 5.380 | 0.055 | 5.952 |
| Greatest principal permittivity | 5.591 | 5.596 | 5.586 | 0.007 | 6.153 |
| Mean index at 589 nm | 2.5217 | 2.5381 | 2.5197 | 0.0165 | – |
| Birefringence at 589 nm without local fields | 0.0229 | 0.0100 | 0.0231 | 0.0128 | – |
| Energy at which absorption first reaches 1 per µm (eV) | 2.570 | 2.573 | 2.576 | 0.007 | 1.948 |
| Absorption 0.5 eV above the least direct gap (1/µm) | 3.04 | 5.19 | 3.05 | 2.15 | 2.30 |
| Absorption 1 eV above the least direct gap (1/µm) | 14.03 | 12.77 | 14.05 | 1.26 | 11.13 |
| Ideal solar efficiency of a 500 nm film (%) | 10.96 | 11.50 | 10.84 | 0.55 | 21.06 |
| Ideal solar efficiency of a 2 µm film (%) | 14.09 | 14.60 | 13.91 | 0.54 | 26.31 |
| Solar limit of a perfect absorber with the same gap (%) | 15.58 | 15.58 | 15.45 | 0.13 | 29.26 |
| Reflectance at 589 nm (%) | 18.67 | 18.90 | 18.64 | 0.23 | 22.49 |

The error bar of HSE06's gaps is the 0.0064 eV between its two meshes, and covers the mesh alone.

#### Limits

The shift rests on HSE06. Another hybrid can give another gap, which the error bars don't cover.

The exciton's radius is too small for the hydrogen model, so its binding is only a rough size.

Local fields differ between the axes, so they can change the birefringence by far more than its error bar here. A self-consistent response to a field includes them, and this spectrum doesn't.

Gaussians at a few k-points give the absorption just above the edge as separate bumps, and what they spill under the least direct gap is cut from ε₂ but kept in ε₁. So the onset and any thin film's efficiency are rough.



Further known sources of error: the limited number of empty bands.

## Carrier masses of K2Rb2AgHgAs6S18 (S37)

The bands are VASP's, in r²SCAN, with a Hubbard U where the polymorph has one.

The values are those of state S37, which stands for the polymorph.

### The bands

The cell, in Å, is the one relaxed in r²SCAN+rVV10, with 60 atoms. Tensors below are in its Cartesian frame, directions in square brackets are the nearest short multiples of its vectors, within 8°, and k-points are fractions of its reciprocal vectors.

```
    6.9539     0.0088     0.0073
   -2.0715    14.7830    -0.0221
   -0.8564    -1.3962    15.5744
```

The density was found in r²SCAN without spin–orbit coupling, in VASP, with plane waves to 500 eV on a 4×2×2 mesh. rVV10, which serves the forces, is left out.

VASP printed these iterations, with the energy, its change and the residuals:

```
       N       E                     dE             d eps       ncg     rms          rms(c)
DAV:   1    -0.727194640759E+03   -0.72719E+03   -0.18004E+01 11040   0.228E+01    0.675E+00
DAV:   2    -0.726774231478E+03    0.42041E+00   -0.35929E+00 11520   0.126E+01    0.199E+01
DAV:   3    -0.726820418760E+03   -0.46187E-01   -0.63055E-01 11775   0.161E+00    0.206E+01
DAV:   4    -0.726981918921E+03   -0.16150E+00   -0.23297E-01 12855   0.420E+00    0.213E+01
DAV:   5    -0.726894965184E+03    0.86954E-01   -0.21069E+00 12405   0.136E+01    0.378E+01
DAV:   6    -0.726946927532E+03   -0.51962E-01   -0.96874E-01 10740   0.199E+00    0.365E+01
DAV:   7    -0.726780350533E+03    0.16658E+00   -0.15675E+00 12450   0.111E+01    0.190E+01
DAV:   8    -0.728673064217E+03   -0.18927E+01   -0.89276E+00 12750   0.167E+01    0.162E+01
DAV:   9    -0.729527354364E+03   -0.85429E+00   -0.33901E+00 12750   0.366E+00    0.237E+01
DAV:  10    -0.729762803829E+03   -0.23545E+00   -0.21656E-01 12630   0.133E+00    0.268E+01
DAV:  11    -0.729546597313E+03    0.21621E+00   -0.31523E-02 11760   0.789E-01    0.280E+01
DAV:  12    -0.728247164973E+03    0.12994E+01   -0.82873E-01 11730   0.476E+00    0.259E+01
DAV:  13    -0.727332999710E+03    0.91417E+00   -0.11237E+00 12225   0.621E+00    0.234E+01
DAV:  14    -0.727241367298E+03    0.91632E-01   -0.50543E-01 12105   0.164E+00    0.219E+01
DAV:  15    -0.727216355689E+03    0.25012E-01   -0.31605E-02 12420   0.590E-01    0.210E+01
DAV:  16    -0.727141403752E+03    0.74952E-01   -0.20366E-02 12015   0.940E-01    0.187E+01
DAV:  17    -0.726691192697E+03    0.45021E+00   -0.10424E+00 12915   0.869E+00    0.639E+00
DAV:  18    -0.726769392002E+03   -0.78199E-01   -0.11359E+00 11685   0.239E+00    0.457E+00
DAV:  19    -0.726782172781E+03   -0.12781E-01   -0.68234E-02 12945   0.826E-01    0.428E+00
DAV:  20    -0.726769892997E+03    0.12280E-01   -0.95930E-03 10185   0.917E-01    0.377E+00
DAV:  21    -0.726772440612E+03   -0.25476E-02   -0.66004E-03 10695   0.323E-01    0.116E+00
DAV:  22    -0.726782590794E+03   -0.10150E-01   -0.93054E-03 11640   0.710E-01    0.295E+00
DAV:  23    -0.726772962662E+03    0.96281E-02   -0.56737E-03 10860   0.679E-01    0.161E+00
DAV:  24    -0.726763808068E+03    0.91546E-02   -0.27671E-02 12240   0.106E+00    0.544E-01
DAV:  25    -0.726765038173E+03   -0.12301E-02   -0.11034E-02  9495   0.187E-01    0.534E-01
DAV:  26    -0.726765071935E+03   -0.33762E-04   -0.34555E-04  6060   0.525E-02    0.558E-01
DAV:  27    -0.726764707247E+03    0.36469E-03   -0.48635E-04  7890   0.164E-01    0.399E-01
DAV:  28    -0.726764652481E+03    0.54765E-04   -0.11841E-03  8100   0.119E-01    0.206E-01
DAV:  29    -0.726764664812E+03   -0.12331E-04   -0.10240E-04  4620   0.507E-02    0.197E-01
DAV:  30    -0.726764646800E+03    0.18012E-04   -0.49466E-05  4500   0.489E-02    0.136E-01
DAV:  31    -0.726764643905E+03    0.28950E-05   -0.45610E-05  4500   0.618E-02
   1 F= -.72676464E+03 E0= -.72676464E+03  d E =-.810618E-52
```

Transport needs the bands' slopes within a few kT of each edge, which a uniform mesh smooths over where a valley is narrow. So the levels were found on a 6×4×4 mesh. No band bends sharply enough near an edge to need a finer spacing there. The mesh has 52 distinct k-points. 25 valence and 13 conduction bands come within 1.2 eV of the edges, and BoltzTraP2 fitted each by a Fourier series that reaches 115 Å in real space. The density, the levels and the fit took 6950 s on 60 CPUs (AMD EPYC).

These are the levels in eV that VASP returned at those k-points, beginning with the nearest to either edge. V1 is the highest valence level and C1 the lowest conduction level.

| k | V3 | V2 | V1 | C1 | C2 | C3 |
| --- | --- | --- | --- | --- | --- | --- |
| (0, 0, 0) | 2.0058 | 2.1473 | 2.1919 | 3.9270 | 4.4262 | 4.4884 |
| (0, 0, 0.5) | 1.9790 | 2.0990 | 2.2303 | 3.9386 | 4.4874 | 4.5003 |
| (0, 0.25, 0.5) | 1.9852 | 2.1001 | 2.2262 | 3.9390 | 4.4710 | 4.5311 |
| (0, 0.25, 0) | 2.0175 | 2.1497 | 2.1884 | 3.9319 | 4.4533 | 4.5019 |
| (0, 0, 0.25) | 1.9925 | 2.1185 | 2.2159 | 3.9328 | 4.4573 | 4.4958 |
| (0, 0.25, −0.25) | 2.0066 | 2.1226 | 2.2089 | 3.9350 | 4.4551 | 4.5325 |
| (0.167, 0.25, −0.25) | 2.0052 | 2.0708 | 2.2226 | 4.0350 | 4.4868 | 4.5618 |
| (0.167, 0, −0.25) | 2.0084 | 2.0771 | 2.2224 | 4.0244 | 4.4735 | 4.5455 |
| (0, 0.5, 0.5) | 1.9906 | 2.1017 | 2.2220 | 3.9392 | 4.4803 | 4.5198 |
| (0, 0.25, 0.25) | 2.0013 | 2.1184 | 2.2155 | 3.9359 | 4.4778 | 4.5030 |
| (0, 0.5, 0) | 2.0278 | 2.1519 | 2.1850 | 3.9364 | 4.4959 | 4.5016 |
| (0.167, −0.25, −0.25) | 2.0025 | 2.0733 | 2.2202 | 4.0321 | 4.4673 | 4.5439 |
| (0.167, 0.5, −0.25) | 2.0018 | 2.0674 | 2.2201 | 4.0426 | 4.4750 | 4.5603 |
| (0, 0.5, 0.25) | 2.0139 | 2.1225 | 2.2086 | 3.9378 | 4.4834 | 4.5152 |
| (0.167, 0.25, 0.5) | 1.9834 | 2.0753 | 2.2162 | 4.0359 | 4.4777 | 4.5439 |
| (0.167, 0, 0.5) | 1.9902 | 2.0853 | 2.2128 | 4.0260 | 4.4846 | 4.5713 |
| (0.167, 0.5, 0.5) | 1.9806 | 2.0763 | 2.2108 | 4.0438 | 4.4672 | 4.5547 |
| (0.167, −0.25, 0.5) | 1.9857 | 2.0849 | 2.2075 | 4.0339 | 4.4720 | 4.5670 |
| (0.333, 0.25, −0.25) | 2.0062 | 2.0404 | 2.2010 | 4.1288 | 4.5219 | 4.5437 |
| (0.333, 0.5, −0.25) | 2.0081 | 2.0379 | 2.2008 | 4.1394 | 4.4967 | 4.5588 |
| (0.333, 0, −0.25) | 2.0151 | 2.0437 | 2.1997 | 4.0975 | 4.5238 | 4.5593 |
| (0.333, −0.25, −0.25) | 2.0151 | 2.0424 | 2.1995 | 4.1063 | 4.5194 | 4.5669 |
| (0.5, 0.5, 0) | 2.0080 | 2.0615 | 2.1976 | 4.1371 | 4.5013 | 4.5927 |
| (0.167, 0, 0) | 2.0202 | 2.1137 | 2.1975 | 4.0214 | 4.4656 | 4.5211 |
| (0.167, −0.25, 0) | 2.0163 | 2.1082 | 2.1947 | 4.0295 | 4.4478 | 4.5390 |
| (0.167, 0.25, 0) | 2.0207 | 2.1148 | 2.1943 | 4.0350 | 4.4755 | 4.5301 |
| (0.5, 0.25, 0) | 2.0112 | 2.0581 | 2.1937 | 4.1032 | 4.5401 | 4.5665 |
| (0.333, −0.25, 0) | 2.0372 | 2.0482 | 2.1918 | 4.1084 | 4.5189 | 4.5648 |
| (0.333, 0.5, 0) | 2.0287 | 2.0501 | 2.1915 | 4.1427 | 4.4956 | 4.5558 |
| (0.167, 0.5, 0) | 2.0177 | 2.1088 | 2.1914 | 4.0428 | 4.4560 | 4.5483 |
| (0.333, 0, 0) | 2.0367 | 2.0470 | 2.1913 | 4.0978 | 4.5070 | 4.5647 |
| (0.333, 0.25, 0) | 2.0268 | 2.0499 | 2.1911 | 4.1299 | 4.5048 | 4.5418 |
| (0.5, 0, 0) | 2.0147 | 2.0545 | 2.1898 | 4.0751 | 4.5208 | 4.5866 |
| (0.167, 0.25, 0.25) | 2.0101 | 2.1279 | 2.1805 | 4.0358 | 4.4644 | 4.5383 |
| (0.5, 0.5, 0.25) | 1.9976 | 2.0680 | 2.1789 | 4.1346 | 4.4961 | 4.5947 |
| (0.167, 0, 0.25) | 2.0088 | 2.1320 | 2.1786 | 4.0229 | 4.4771 | 4.5474 |
| (0.5, 0.25, 0.25) | 2.0012 | 2.0675 | 2.1756 | 4.1026 | 4.5364 | 4.5645 |
| (0.5, 0.25, −0.25) | 1.9992 | 2.0675 | 2.1739 | 4.1005 | 4.5392 | 4.5678 |
| (0.167, 0.5, 0.25) | 2.0045 | 2.1273 | 2.1722 | 4.0439 | 4.4508 | 4.5479 |
| (0.333, 0.25, 0.5) | 1.9950 | 2.0758 | 2.1710 | 4.1297 | 4.5088 | 4.5569 |
| (0.5, 0, 0.25) | 2.0031 | 2.0670 | 2.1707 | 4.0739 | 4.5179 | 4.5917 |
| (0.167, −0.25, 0.25) | 2.0046 | 2.1314 | 2.1699 | 4.0312 | 4.4560 | 4.5610 |
| (0.333, 0, 0.5) | 2.0001 | 2.0766 | 2.1687 | 4.0957 | 4.5134 | 4.5687 |
| (0.333, 0.5, 0.5) | 1.9985 | 2.0716 | 2.1677 | 4.1381 | 4.4885 | 4.5904 |
| (0.333, −0.25, 0.5) | 2.0022 | 2.0732 | 2.1653 | 4.1025 | 4.5162 | 4.5878 |
| (0.333, 0.5, 0.25) | 2.0196 | 2.0908 | 2.1515 | 4.1412 | 4.4886 | 4.5829 |
| (0.333, −0.25, 0.25) | 2.0241 | 2.0884 | 2.1514 | 4.1045 | 4.5177 | 4.5786 |
| (0.333, 0, 0.25) | 2.0196 | 2.0955 | 2.1513 | 4.0960 | 4.5021 | 4.5701 |
| (0.333, 0.25, 0.25) | 2.0148 | 2.0977 | 2.1513 | 4.1307 | 4.4993 | 4.5449 |
| (0.5, 0.5, 0.5) | 1.9909 | 2.0958 | 2.1433 | 4.1322 | 4.4911 | 4.5966 |
| (0.5, 0.25, 0.5) | 1.9892 | 2.0959 | 2.1399 | 4.1000 | 4.5348 | 4.5666 |
| (0.5, 0, 0.5) | 1.9877 | 2.0959 | 2.1367 | 4.0727 | 4.5148 | 4.5974 |

BoltzTraP2 returned 2.2308 eV for the valence band's top and 3.9270 eV for the conduction band's bottom. Their difference is a gap of 1.696 eV, against 1.685 eV in the run that relaxed the cell, which had rVV10 and other settings. A semilocal gap is too narrow, and a hybrid functional widens it by mixing in exact exchange. In separate runs in our DFT code, the dielectric-dependent hybrid of r²SCAN made this state's gap 1.173 eV wider than r²SCAN did, so for transport the two sides were moved that much further apart. That matters only for carriers that heat excites across it, and leaves the masses as they are.

A series can swing between its points, so 40 further k-points beside the edges were calculated and kept out of the fit:

| k | V1 calculated | V1 fitted | C1 calculated | C1 fitted |
| --- | --- | --- | --- | --- |
| (0.005, −0.018, −0.011) | 2.1921 | 2.1920 | 3.9272 | 3.9272 |
| (−0.026, −0.013, 0.028) | 2.1941 | 2.1935 | 3.9301 | 3.9303 |
| (−0.016, 0.048, −0.071) | 2.1926 | 2.1934 | 3.9288 | 3.9290 |
| (−0.068, 0.088, 0.057) | 2.2020 | 2.1990 | 3.9472 | 3.9489 |
| (0.005, −0.018, 0.239) | 2.2137 | 2.2135 | 3.9325 | 3.9325 |
| (−0.026, −0.013, 0.278) | 2.2215 | 2.2220 | 3.9366 | 3.9368 |
| (−0.016, 0.048, 0.179) | 2.2110 | 2.2093 | 3.9317 | 3.9320 |
| (−0.068, 0.088, 0.307) | 2.2267 | 2.2274 | 3.9543 | 3.9553 |
| (0.005, −0.018, 0.489) | 2.2301 | 2.2302 | 3.9387 | 3.9387 |
| (−0.026, −0.013, −0.472) | 2.2291 | 2.2291 | 3.9412 | 3.9413 |
| (−0.016, 0.048, 0.429) | 2.2297 | 2.2302 | 3.9393 | 3.9393 |
| (−0.068, 0.088, −0.443) | 2.2228 | 2.2209 | 3.9571 | 3.9577 |
| (0.005, 0.232, −0.011) | 2.1883 | 2.1888 | 3.9315 | 3.9315 |
| (−0.026, 0.237, 0.028) | 2.1931 | 2.1907 | 3.9345 | 3.9350 |
| (−0.016, 0.298, −0.071) | 2.1865 | 2.1881 | 3.9345 | 3.9347 |
| (−0.068, 0.338, 0.057) | 2.1996 | 2.1947 | 3.9550 | 3.9565 |
| (0.005, 0.232, 0.239) | 2.2141 | 2.2139 | 3.9354 | 3.9354 |
| (−0.026, 0.237, 0.278) | 2.2214 | 2.2216 | 3.9396 | 3.9399 |
| (−0.016, 0.298, 0.179) | 2.2094 | 2.2068 | 3.9365 | 3.9367 |
| (−0.068, 0.338, 0.307) | 2.2242 | 2.2241 | 3.9590 | 3.9601 |
| (0.005, 0.232, 0.489) | 2.2268 | 2.2269 | 3.9390 | 3.9390 |
| (−0.026, 0.237, −0.472) | 2.2251 | 2.2241 | 3.9426 | 3.9425 |
| (−0.016, 0.298, 0.429) | 2.2255 | 2.2260 | 3.9405 | 3.9406 |
| (−0.068, 0.338, −0.443) | 2.2182 | 2.2153 | 3.9609 | 3.9613 |
| (0.005, 0.232, −0.261) | 2.2113 | 2.2114 | 3.9350 | 3.9350 |
| (−0.026, 0.237, −0.222) | 2.2014 | 2.2011 | 3.9375 | 3.9376 |
| (−0.016, 0.298, −0.321) | 2.2131 | 2.2124 | 3.9387 | 3.9386 |
| (−0.068, 0.338, −0.193) | 2.1873 | 2.1886 | 3.9569 | 3.9577 |
| (0.005, 0.482, 0.489) | 2.2220 | 2.2220 | 3.9393 | 3.9393 |
| (−0.026, 0.487, −0.472) | 2.2212 | 2.2209 | 3.9426 | 3.9427 |
| (−0.016, −0.452, 0.429) | 2.2215 | 2.2222 | 3.9401 | 3.9403 |
| (−0.068, −0.412, −0.443) | 2.2194 | 2.2183 | 3.9595 | 3.9607 |
| (0.171, −0.018, −0.261) | 2.2222 | 2.2225 | 4.0284 | 4.0281 |
| (0.14, −0.013, −0.222) | 2.2222 | 2.2213 | 4.0020 | 4.0032 |
| (0.15, 0.048, −0.321) | 2.2248 | 2.2264 | 4.0125 | 4.0132 |
| (0.099, 0.088, −0.193) | 2.2185 | 2.2169 | 3.9693 | 3.9709 |
| (0.171, 0.232, −0.261) | 2.2229 | 2.2232 | 4.0386 | 4.0383 |
| (0.14, 0.237, −0.222) | 2.2213 | 2.2204 | 4.0096 | 4.0106 |
| (0.15, 0.298, −0.321) | 2.2249 | 2.2265 | 4.0223 | 4.0230 |
| (0.099, 0.338, −0.193) | 2.2159 | 2.2135 | 3.9768 | 3.9784 |

Over all the bands, weighted by how near each level is to its edge, the root mean square miss is 1.8 meV. The series doesn't overshoot the calculated edges.

### Valleys and band edges

A valley is a minimum of a band's distance from the gap. Minima with a barrier of under 15 meV between them count as one valley, which is placed at a point of symmetry if it holds one, and its depth is that of its lowest point. These lie within 0.3 eV of their edge. Copies are those that symmetry makes, less any that are joined in that way, and more copies or bands hold more carriers at the same energy.

| Carriers | k | Depth (eV) | Copies | Bands |
| --- | --- | --- | --- | --- |
| holes | (0, 0, 0.5) | 0.000 | 1 | 1 |
| holes | (0, 0.5, 0) | 0.079 | 1 | 1 |
| holes | (0.317, −0.125, 0.042) | 0.191 | 2 | 1 |
| holes | (0, 0.5, 0.5) | 0.253 | 1 | 1 |
| holes | (0, 0, 0.5) | 0.285 | 1 | 1 |
| electrons | (0, 0, 0) | 0.000 | 1 | 1 |
| electrons | (0.5, 0, 0.5) | 0.146 | 1 | 1 |

The highest valence band is 0.09 eV wide among the calculated points, and the lowest conduction band 0.22 eV.

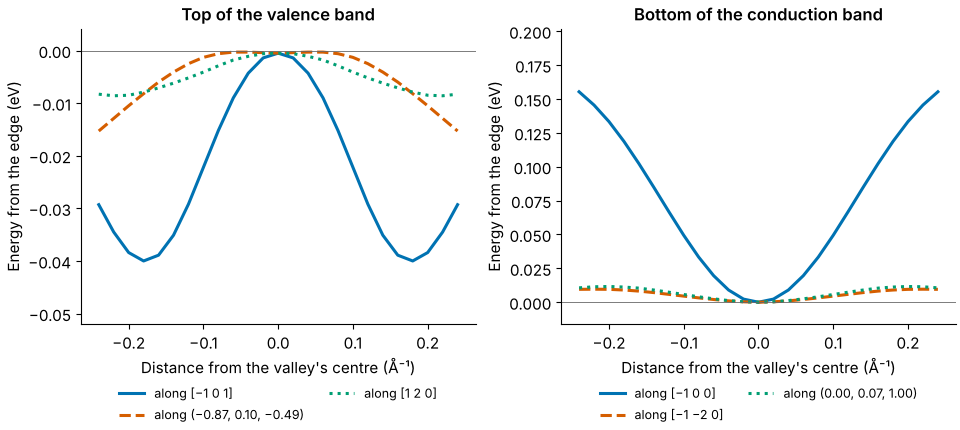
The interpolated bands of K2Rb2AgHgAs6S18 (S37) near each edge, in r²SCAN, along the three principal axes of that side's conductivity. Thick lines are the band at the edge, and thin ones any of the next three that come into view. The two panels have their own scales.

The band at the holes' edge, in eV from that edge, through k = (0, 0, 0.5):

| Distance (Å⁻¹) | Along [−1 0 1] | Along (−0.87, 0.10, −0.49) | Along [1 2 0] |
| --- | --- | --- | --- |
| −0.24 | −0.0293 | −0.0153 | −0.0083 |
| −0.22 | −0.0345 | −0.0129 | −0.0086 |
| −0.20 | −0.0384 | −0.0105 | −0.0085 |
| −0.18 | −0.0400 | −0.0082 | −0.0079 |
| −0.16 | −0.0389 | −0.0060 | −0.0071 |
| −0.14 | −0.0351 | −0.0041 | −0.0062 |
| −0.12 | −0.0292 | −0.0025 | −0.0052 |
| −0.10 | −0.0222 | −0.0013 | −0.0041 |
| −0.08 | −0.0152 | −0.0006 | −0.0029 |
| −0.06 | −0.0090 | −0.0003 | −0.0018 |
| −0.04 | −0.0043 | −0.0003 | −0.0011 |
| −0.02 | −0.0014 | −0.0004 | −0.0006 |
| 0.00 | −0.0005 | −0.0005 | −0.0005 |
| 0.02 | −0.0014 | −0.0004 | −0.0006 |
| 0.04 | −0.0043 | −0.0003 | −0.0011 |
| 0.06 | −0.0090 | −0.0003 | −0.0018 |
| 0.08 | −0.0152 | −0.0006 | −0.0029 |
| 0.10 | −0.0222 | −0.0013 | −0.0041 |
| 0.12 | −0.0292 | −0.0025 | −0.0052 |
| 0.14 | −0.0351 | −0.0041 | −0.0062 |
| 0.16 | −0.0389 | −0.0060 | −0.0071 |
| 0.18 | −0.0400 | −0.0082 | −0.0079 |
| 0.20 | −0.0384 | −0.0105 | −0.0085 |
| 0.22 | −0.0345 | −0.0129 | −0.0086 |
| 0.24 | −0.0293 | −0.0153 | −0.0083 |

Its rise is its mean move away from the gap at ±0.04 Å⁻¹, and a parabola has m/mₑ = 3.81 eV Å² × k² over that rise. These masses are the fitted series' at this one point, and the next section's average over all the warm carriers. A rise that is smaller than the fit's miss of 1.8 meV gives only a rough one.

| Along | Rise (meV) | Mass (mₑ) |
| --- | --- | --- |
| [−1 0 1] | 3.80 | 1.6 |
| (−0.87, 0.10, −0.49) | −0.20 | flat |
| [1 2 0] | 0.60 | 10 |

The band at the electrons' edge, in eV from that edge, through k = (0, 0, 0):

| Distance (Å⁻¹) | Along [−1 0 0] | Along [−1 −2 0] | Along (0.00, 0.07, 1.00) |
| --- | --- | --- | --- |
| −0.24 | 0.1553 | 0.0095 | 0.0106 |
| −0.22 | 0.1455 | 0.0096 | 0.0114 |
| −0.20 | 0.1333 | 0.0095 | 0.0116 |
| −0.18 | 0.1187 | 0.0090 | 0.0112 |
| −0.16 | 0.1023 | 0.0082 | 0.0104 |
| −0.14 | 0.0848 | 0.0071 | 0.0090 |
| −0.12 | 0.0669 | 0.0058 | 0.0074 |
| −0.10 | 0.0494 | 0.0045 | 0.0057 |
| −0.08 | 0.0333 | 0.0032 | 0.0040 |
| −0.06 | 0.0196 | 0.0020 | 0.0025 |
| −0.04 | 0.0090 | 0.0010 | 0.0012 |
| −0.02 | 0.0023 | 0.0003 | 0.0003 |
| 0.00 | 0.0000 | 0.0000 | 0.0000 |
| 0.02 | 0.0023 | 0.0003 | 0.0003 |
| 0.04 | 0.0090 | 0.0010 | 0.0012 |
| 0.06 | 0.0196 | 0.0020 | 0.0025 |
| 0.08 | 0.0333 | 0.0032 | 0.0040 |
| 0.10 | 0.0494 | 0.0045 | 0.0057 |
| 0.12 | 0.0669 | 0.0058 | 0.0074 |
| 0.14 | 0.0848 | 0.0071 | 0.0090 |
| 0.16 | 0.1023 | 0.0082 | 0.0104 |
| 0.18 | 0.1187 | 0.0090 | 0.0112 |
| 0.20 | 0.1333 | 0.0095 | 0.0116 |
| 0.22 | 0.1455 | 0.0096 | 0.0114 |
| 0.24 | 0.1553 | 0.0095 | 0.0106 |

Its rises and masses are found in the same way. A rise that is smaller than the fit's miss gives only a rough mass.

| Along | Rise (meV) | Mass (mₑ) |
| --- | --- | --- |
| [−1 0 0] | 9.00 | 0.68 |
| [−1 −2 0] | 1.00 | 6.1 |
| (0.00, 0.07, 1.00) | 1.20 | 5.1 |

### Effective masses

The mass that counts for conduction averages over every valley and band that the carriers occupy. With one time τ between collisions, σ = ne²τ/m, so the calculated σ/τ and n give the tensor 1/m without any knowledge of τ.

For holes at 300 K, BoltzTraP2 returned these densities and conductivities, with σ/τ in 10¹⁶ S/(m s):

| Fermi level into the band (eV) | Holes per cm³ | xx | xy | xz | yy | yz | zz |
| --- | --- | --- | --- | --- | --- | --- | --- |
| −0.270 | 1.08×10¹⁶ | 0.0038 | 0.0003 | −0.0043 | 0.0003 | −0.0008 | 0.0089 |
| −0.250 | 2.33×10¹⁶ | 0.0083 | 0.0007 | −0.0094 | 0.0006 | −0.0017 | 0.0194 |
| −0.230 | 5.05×10¹⁶ | 0.0179 | 0.0015 | −0.0204 | 0.0012 | −0.0037 | 0.0420 |
| −0.210 | 1.10×10¹⁷ | 0.0388 | 0.0032 | −0.0442 | 0.0026 | −0.0081 | 0.0911 |
| −0.190 | 2.37×10¹⁷ | 0.0841 | 0.0070 | −0.0957 | 0.0057 | −0.0175 | 0.1975 |
| −0.170 | 5.14×10¹⁷ | 0.1821 | 0.0152 | −0.2074 | 0.0124 | −0.0379 | 0.4279 |
| −0.150 | 1.11×10¹⁸ | 0.3943 | 0.0329 | −0.4491 | 0.0268 | −0.0820 | 0.9264 |
| −0.130 | 2.41×10¹⁸ | 0.8527 | 0.0712 | −0.9711 | 0.0580 | −0.1774 | 2.0035 |
| −0.110 | 5.21×10¹⁸ | 1.8387 | 0.1538 | −2.0940 | 0.1250 | −0.3828 | 4.3211 |
| −0.090 | 1.12×10¹⁹ | 3.9412 | 0.3303 | −4.4890 | 0.2674 | −0.8214 | 9.2658 |
| −0.070 | 2.39×10¹⁹ | 8.3420 | 0.7022 | −9.5032 | 0.5637 | −1.7426 | 19.6280 |
| −0.050 | 5.01×10¹⁹ | 17.2062 | 1.4611 | −19.6085 | 1.1534 | −3.6109 | 40.5522 |

Between those rows, the 1.0×10¹⁷ holes per cm³ of a net doping of 10¹⁷ have this σ/τ, in the same unit:

```
    0.035413     0.002956    -0.040328
    0.002956     0.002411    -0.007365
   -0.040328    -0.007365     0.083196
```

Dividing by ne²/mₑ = 0.2818, also in that unit, gives 1/m in 1/mₑ:

```
    0.12567     0.01049    -0.14311
    0.01049     0.00856    -0.02614
   -0.14311    -0.02614     0.29524
```

Its principal masses are 2.6 along [−1 0 1], 22 along (0.87, −0.10, 0.49) and over 30 along [1 2 0]. The conductivity mass of grains side by side is their harmonic mean, 6.99 mₑ. The Fermi level lies 0.212 eV from the edge, inside the gap, where one parabolic band of free electrons would hold 6.79×10¹⁵ per cm³. The density-of-states mass is therefore (1.00×10¹⁷/6.79×10¹⁵)^(2/3) = 6.01 mₑ.

With four different tenths of the k-points left out of the fit, though never the two at the edges, the conductivity mass is 6.942, 7.166, 7.174 and 6.949. Its largest change, 0.19 mₑ, is taken as the error from the sampling.

For electrons at 300 K, BoltzTraP2 returned these densities and conductivities, with σ/τ in 10¹⁶ S/(m s):

| Fermi level into the band (eV) | Electrons per cm³ | xx | xy | xz | yy | yz | zz |
| --- | --- | --- | --- | --- | --- | --- | --- |
| −0.239 | 1.21×10¹⁶ | 0.0417 | 0.0000 | 0.0000 | 0.0004 | 0.0000 | 0.0003 |
| −0.219 | 2.63×10¹⁶ | 0.0904 | 0.0000 | 0.0000 | 0.0009 | 0.0000 | 0.0006 |
| −0.199 | 5.69×10¹⁶ | 0.1959 | 0.0001 | 0.0001 | 0.0018 | 0.0000 | 0.0013 |
| −0.179 | 1.23×10¹⁷ | 0.4246 | 0.0002 | 0.0002 | 0.0040 | −0.0001 | 0.0028 |
| −0.159 | 2.67×10¹⁷ | 0.9197 | 0.0004 | 0.0005 | 0.0087 | −0.0002 | 0.0061 |
| −0.139 | 5.79×10¹⁷ | 1.9908 | 0.0009 | 0.0010 | 0.0188 | −0.0004 | 0.0132 |
| −0.119 | 1.25×10¹⁸ | 4.3023 | 0.0020 | 0.0022 | 0.0406 | −0.0009 | 0.0285 |
| −0.099 | 2.70×10¹⁸ | 9.2650 | 0.0044 | 0.0047 | 0.0874 | −0.0019 | 0.0609 |
| −0.079 | 5.77×10¹⁸ | 19.8038 | 0.0097 | 0.0103 | 0.1865 | −0.0040 | 0.1284 |
| −0.059 | 1.22×10¹⁹ | 41.6768 | 0.0214 | 0.0222 | 0.3914 | −0.0082 | 0.2622 |
| −0.039 | 2.50×10¹⁹ | 85.0202 | 0.0473 | 0.0476 | 0.7964 | −0.0161 | 0.5035 |
| −0.019 | 4.89×10¹⁹ | 163.7420 | 0.1018 | 0.0996 | 1.5378 | −0.0289 | 0.8650 |
| +0.001 | 8.81×10¹⁹ | 287.3310 | 0.1979 | 0.1944 | 2.7756 | −0.0449 | 1.2513 |

Between those rows, the 1.0×10¹⁷ electrons per cm³ of a net doping of 10¹⁷ have this σ/τ, in the same unit:

```
    0.3440     0.0002     0.0002
    0.0002     0.0032    -0.0001
    0.0002    -0.0001     0.0023
```

Dividing by ne²/mₑ = 0.2818, also in that unit, gives 1/m in 1/mₑ:

```
    1.221     0.001     0.001
    0.001     0.012     0.000
    0.001     0.000     0.008
```

Its principal masses are 0.82 along [1 0 0], over 30 along [1 2 0] and over 30 along (0.00, 0.07, 1.00). The conductivity mass of grains side by side is their harmonic mean, 2.42 mₑ. The Fermi level lies 0.185 eV from the edge, inside the gap, where one parabolic band of free electrons would hold 1.98×10¹⁶ per cm³. The density-of-states mass is therefore (1.00×10¹⁷/1.98×10¹⁶)^(2/3) = 2.94 mₑ.

With four different tenths of the k-points left out of the fit, though never the two at the edges, the conductivity mass is 2.422, 2.425, 2.423 and 2.419. Its largest change, 0.0072 mₑ, is taken as the error from the sampling. BoltzTraP2's four fits and sums, for both carriers, took 14 s on 4 CPUs (AMD EPYC).

Hotter carriers reach further from the edge, where a band is no longer a parabola and other valleys begin:

| Carriers | T (K) | Lightest | Middle | Heaviest | Conductivity mass | Density-of-states mass |
| --- | --- | --- | --- | --- | --- | --- |
| holes | 300 | 2.64 | 22.5 | over 30 | 6.99 | 6.01 |
| holes | 600 | 4.47 | over 30 | over 30 | 11.6 | 4.75 |
| holes | 900 | 6.74 | over 30 | over 30 | 17.0 | 4.21 |
| electrons | 300 | 0.819 | over 30 | over 30 | 2.42 | 2.94 |
| electrons | 600 | 1.15 | over 30 | over 30 | 3.34 | 2.24 |
| electrons | 900 | 1.62 | over 30 | over 30 | 4.64 | 1.92 |

### The undoped crystal

A band holds carriers as N = 2(m kT/2πħ²)^(3/2) levels at its edge would, with m the density-of-states mass above. Heat then excites nᵢ = √(N_c N_v) exp(−E_g/2kT) of each kind. The gap is 1.696 + 1.173 = 2.869 eV, with the correction from the dielectric-dependent hybrid of r²SCAN, and is kept at its value for atoms at rest. Hybrids differ in how much exact exchange they mix in, and so in the gap. In the calculation of this polymorph's optics, HSE06 widens it by 2.345 − 1.684 = 0.661 eV. That would multiply nᵢ at 300 K by exp((1.173 − 0.661) eV/2kT), which is about 20000, and shows how uncertain nᵢ is.

| T (K) | N_c (per cm³) | N_v (per cm³) | E_g/2kT | nᵢ (per cm³) | Fermi level above the valence top (eV) |
| --- | --- | --- | --- | --- | --- |
| 300 | 1.27×10²⁰ | 3.69×10²⁰ | 55.49 | 1.72×10⁻⁴ | 1.448 |
| 600 | 2.38×10²⁰ | 7.36×10²⁰ | 27.75 | 3.73×10⁸ | 1.464 |
| 900 | 3.48×10²⁰ | 1.13×10²¹ | 18.50 | 5.80×10¹² | 1.480 |

### Limits

A mass's error bar is its largest change when a tenth of the k-points is left out of the fit. That covers the sampling alone, and not the functional or the model. Along [1 2 0] and (0.00, 0.07, 1.00) the electrons' mass is over 3, so their motion that way would be by hopping, and band transport's values along it aren't to be believed. Spin–orbit coupling is left out of S37, though heavy elements make up much of a band edge in the run that relaxed the cell, so that side's mass is uncertain. No Boltzmann mobility is given for holes. The holes' conductivity mass is over 3 electron masses, so they would go only about an atomic spacing between collisions, and band transport doesn't describe them. No Boltzmann mobility is given for electrons. It would need the static permittivity and the elastic constants of this cell from DFT. Whether the crystal can be doped is a question for its defects.

## Thermoelectric transport in K2Rb2AgHgAs6S18 (S37)

The bands are VASP's, in r²SCAN, with a Hubbard U where the polymorph has one.

The values are those of state S37, which stands for the polymorph. The bands, and any rates of scattering, are those of the calculation of the carriers.

### From the bands alone

The Seebeck coefficient S is the mean entropy that a carrier takes with it, over its charge. It depends on how the time between collisions changes with energy, and not on its size, so with few carriers, all of one kind, the bands nearly settle it. Rigid bands are filled to each doping. Two simple models show how much it hangs on the scattering: one time for all carriers, and a rate in proportion to the density of states, as sound waves give. σ/τ is the conductivity for each second of that one time. A mean S is tr(σS)/tr σ, in which each direction counts by its conductivity, so off-diagonal terms can put it outside the three entries shown. The second model's rate can turn the sign of S, which is that model's doing and no prediction. Where heat excites about as many carriers as the doping gives, electrons and holes cancel in S, which then hangs on the gap and on the ratio of their times.

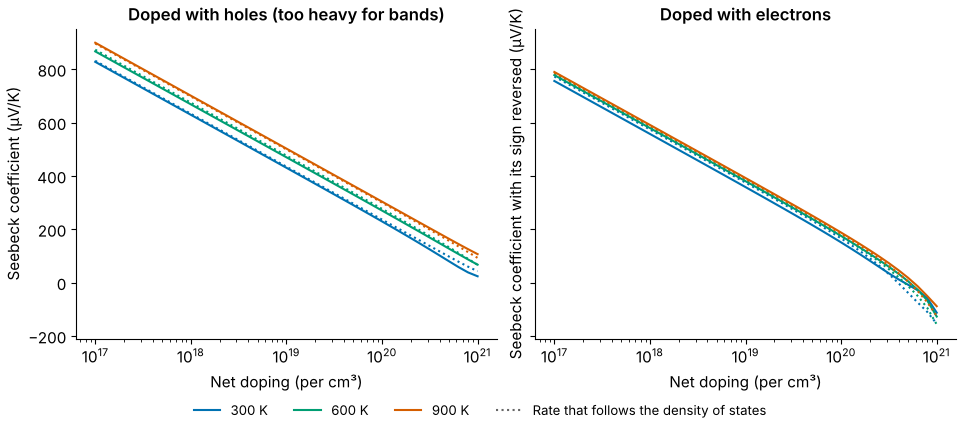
The Seebeck coefficient of K2Rb2AgHgAs6S18 (S37) from its bands alone, for grains side by side. Solid lines give every carrier the same time between collisions, and dotted ones a rate of scattering in proportion to the density of states. Where the carriers are too heavy for bands, the values are only formal.

With holes, which are too heavy for band transport, so that these are formal values, BoltzTraP2's sums give the following, with S in μV/K:

| T (K) | Net doping per cm³ | Fermi level into the band (eV) | S xx | S yy | S zz | Mean S | Mean S in the second model | σ/τ (S/(m s)) |
| --- | --- | --- | --- | --- | --- | --- | --- | --- |
| 300 | 10¹⁷ | −0.212 | +832 | +800 | +829 | +827 | +831 | 4.03×10¹⁴ |
| 300 | 3×10¹⁷ | −0.184 | +737 | +706 | +735 | +733 | +737 | 1.21×10¹⁵ |
| 300 | 10¹⁸ | −0.153 | +633 | +602 | +631 | +629 | +633 | 4.03×10¹⁵ |
| 300 | 3×10¹⁸ | −0.124 | +538 | +507 | +536 | +534 | +538 | 1.21×10¹⁶ |
| 300 | 10¹⁹ | −0.093 | +435 | +403 | +432 | +430 | +434 | 4.01×10¹⁶ |
| 300 | 3×10¹⁹ | −0.064 | +340 | +308 | +337 | +335 | +340 | 1.19×10¹⁷ |
| 300 | 10²⁰ | −0.030 | +235 | +203 | +231 | +229 | +236 | 3.80×10¹⁷ |
| 300 | 3×10²⁰ | +0.005 | +140 | +103 | +130 | +129 | +142 | 9.99×10¹⁷ |
| 300 | 10²¹ | +0.069 | +63 | +2 | +20 | +24 | +43 | 1.87×10¹⁸ |
| 600 | 10¹⁷ | −0.460 | +892 | +873 | +868 | +867 | +873 | 2.42×10¹⁴ |
| 600 | 3×10¹⁷ | −0.404 | +797 | +779 | +773 | +772 | +778 | 7.26×10¹⁴ |
| 600 | 10¹⁸ | −0.341 | +694 | +675 | +669 | +668 | +674 | 2.42×10¹⁵ |
| 600 | 3×10¹⁸ | −0.284 | +599 | +580 | +575 | +573 | +580 | 7.25×10¹⁵ |
| 600 | 10¹⁹ | −0.222 | +495 | +477 | +471 | +470 | +476 | 2.41×10¹⁶ |
| 600 | 3×10¹⁹ | −0.164 | +401 | +382 | +376 | +375 | +381 | 7.16×10¹⁶ |
| 600 | 10²⁰ | −0.100 | +297 | +280 | +271 | +270 | +276 | 2.31×10¹⁷ |
| 600 | 3×10²⁰ | −0.035 | +204 | +192 | +174 | +173 | +179 | 6.30×10¹⁷ |
| 600 | 10²¹ | +0.056 | +109 | +133 | +68 | +67 | +66 | 1.48×10¹⁸ |
| 900 | 10¹⁷ | −0.724 | +945 | +974 | +897 | +899 | +896 | 1.66×10¹⁴ |
| 900 | 3×10¹⁷ | −0.638 | +850 | +879 | +803 | +804 | +801 | 4.98×10¹⁴ |
| 900 | 10¹⁸ | −0.545 | +746 | +775 | +699 | +701 | +698 | 1.66×10¹⁵ |
| 900 | 3×10¹⁸ | −0.460 | +652 | +681 | +604 | +606 | +603 | 4.97×10¹⁵ |
| 900 | 10¹⁹ | −0.366 | +548 | +577 | +501 | +502 | +499 | 1.65×10¹⁶ |
| 900 | 3×10¹⁹ | −0.280 | +454 | +484 | +406 | +407 | +404 | 4.92×10¹⁶ |
| 900 | 10²⁰ | −0.184 | +351 | +383 | +301 | +303 | +300 | 1.60×10¹⁷ |
| 900 | 3×10²⁰ | −0.092 | +259 | +299 | +206 | +208 | +203 | 4.46×10¹⁷ |
| 900 | 10²¹ | +0.026 | +166 | +232 | +99 | +107 | +92 | 1.15×10¹⁸ |

With four different tenths of the k-points left out of the fit, the mean S at 300 K and 10¹⁹ holes per cm³ is +428.4, +428.5, +430.2 and +429.7.

With electrons, BoltzTraP2's sums give the following, with S in μV/K:

| T (K) | Net doping per cm³ | Fermi level into the band (eV) | S xx | S yy | S zz | Mean S | Mean S in the second model | σ/τ (S/(m s)) |
| --- | --- | --- | --- | --- | --- | --- | --- | --- |
| 300 | 10¹⁷ | −0.185 | −756 | −822 | −672 | −756 | −772 | 1.17×10¹⁵ |
| 300 | 3×10¹⁷ | −0.156 | −661 | −728 | −578 | −661 | −678 | 3.50×10¹⁵ |
| 300 | 10¹⁸ | −0.125 | −557 | −624 | −474 | −557 | −574 | 1.16×10¹⁶ |
| 300 | 3×10¹⁸ | −0.096 | −462 | −530 | −379 | −462 | −479 | 3.49×10¹⁶ |
| 300 | 10¹⁹ | −0.065 | −358 | −430 | −274 | −358 | −375 | 1.16×10¹⁷ |
| 300 | 3×10¹⁹ | −0.034 | −261 | −344 | −175 | −261 | −278 | 3.44×10¹⁷ |
| 300 | 10²⁰ | +0.006 | −150 | −272 | −58 | −151 | −166 | 1.09×10¹⁸ |
| 300 | 3×10²⁰ | +0.067 | −36 | −239 | +61 | −40 | −39 | 2.58×10¹⁸ |
| 300 | 10²¹ | +0.200 | +149 | +52 | +42 | +113 | +154 | 1.50×10¹⁸ |
| 600 | 10¹⁷ | −0.402 | −774 | −912 | −717 | −778 | −780 | 8.44×10¹⁴ |
| 600 | 3×10¹⁷ | −0.345 | −680 | −817 | −623 | −683 | −686 | 2.53×10¹⁵ |
| 600 | 10¹⁸ | −0.283 | −576 | −713 | −519 | −579 | −582 | 8.43×10¹⁵ |
| 600 | 3×10¹⁸ | −0.226 | −481 | −619 | −424 | −484 | −487 | 2.53×10¹⁶ |
| 600 | 10¹⁹ | −0.163 | −377 | −515 | −320 | −380 | −382 | 8.37×10¹⁶ |
| 600 | 3×10¹⁹ | −0.104 | −280 | −419 | −223 | −284 | −286 | 2.47×10¹⁷ |
| 600 | 10²⁰ | −0.033 | −170 | −310 | −115 | −175 | −174 | 7.67×10¹⁷ |
| 600 | 3×10²⁰ | +0.051 | −57 | −192 | −22 | −65 | −57 | 1.78×10¹⁸ |
| 600 | 10²¹ | +0.223 | +150 | +62 | −211 | +127 | +157 | 1.13×10¹⁸ |
| 900 | 10¹⁷ | −0.632 | −785 | −888 | −802 | −789 | −787 | 6.07×10¹⁴ |
| 900 | 3×10¹⁷ | −0.547 | −690 | −793 | −708 | −695 | −692 | 1.82×10¹⁵ |
| 900 | 10¹⁸ | −0.454 | −586 | −689 | −604 | −591 | −588 | 6.07×10¹⁵ |
| 900 | 3×10¹⁸ | −0.368 | −491 | −594 | −510 | −496 | −493 | 1.82×10¹⁶ |
| 900 | 10¹⁹ | −0.274 | −387 | −490 | −407 | −392 | −389 | 6.01×10¹⁶ |
| 900 | 3×10¹⁹ | −0.187 | −291 | −393 | −316 | −296 | −292 | 1.77×10¹⁷ |
| 900 | 10²⁰ | −0.085 | −182 | −283 | −226 | −187 | −183 | 5.47×10¹⁷ |
| 900 | 3×10²⁰ | +0.026 | −71 | −168 | −197 | −78 | −69 | 1.28×10¹⁸ |
| 900 | 10²¹ | +0.239 | +115 | +14 | −353 | +89 | +125 | 1.03×10¹⁸ |

With four different tenths of the k-points left out of the fit, the mean S at 300 K and 10¹⁹ electrons per cm³ is −357.8, −358.0, −357.9 and −357.9.

### Limits

The error bar on a Seebeck coefficient from the bands alone is its largest change when a tenth of the k-points is left out of the fit. That covers the sampling alone, and not the functional or the model. Along [1 2 0] and (0.00, 0.07, 1.00) the electrons' mass is over 3, so their motion that way would be by hopping, and band transport's values along it aren't to be believed. Spin–orbit coupling is left out of S37, though heavy elements make up much of a band edge in the run that relaxed the cell, so that side's mass is uncertain. No power factor is given for holes. The holes' conductivity mass is over 3 electron masses, so they would go only about an atomic spacing between collisions, and band transport doesn't describe them. No power factor is given for electrons. It would need the static permittivity and the elastic constants of this cell from DFT. The holes are so heavy that they may hop, and the Seebeck coefficient of a band then doesn't apply. The bands are taken as rigid, and as they are at 0 K. Whether the crystal can be doped so far, or survives these temperatures, isn't decided here.
